# Simulated properties of SiMo3H22, polymorph S7

The nominal charges in SiMo3H22 are Si +4, Mo +6 and H -1. A structure search gave the polymorphs and their orderings their names. “The learned potential” is the interatomic potential of that search. These logs supplement a report on the compound, whose other calculations supply the inputs that aren't derived here.

S7, an ordered state, as relaxed in r²SCAN+rVV10 with no U, in fractional coordinates:
P1; a 2.930, b 5.054, c 37.643, α 92.0, β 91.2, γ 90.0
Si 0.933 0.769 0.115
Si 0.871 0.984 0.891
Mo 0.901 0.045 0.002
Mo 0.885 0.359 0.941
Mo 0.419 0.890 0.065
Mo 0.385 0.861 0.941
Mo 0.919 0.398 0.065
Mo 0.402 0.546 0.004
H 0.409 0.213 0.031
H 0.378 0.526 0.917
H 0.392 0.203 0.970
H 0.933 0.445 0.114
H 0.870 0.306 0.891
H 0.910 0.728 0.034
H 0.425 0.228 0.088
H 0.893 0.700 0.971
H 0.670 0.491 0.665
H 0.414 0.415 0.413
H 0.684 0.958 0.551
H 0.741 0.922 0.468
H 0.182 0.437 0.495
H 0.538 0.398 0.676
H 0.551 0.322 0.424
H 0.296 0.355 0.509
H 0.860 0.847 0.454
H 0.814 0.857 0.540
H 0.146 0.909 0.385
H 0.269 0.373 0.593
H 0.808 0.487 0.747
H 0.783 0.383 0.329
H 0.989 0.973 0.636
H 0.012 0.263 0.256
H 0.186 0.873 0.304
H 0.149 0.004 0.714
H 0.418 0.511 0.826
H 0.667 0.304 0.343
H 0.884 0.891 0.621
H 0.379 0.232 0.178
H 0.940 0.422 0.761
H 0.397 0.752 0.214
H 0.339 0.988 0.796
H 0.867 0.352 0.245
H 0.460 0.939 0.780
H 0.295 0.785 0.291
H 0.280 0.904 0.704
H 0.522 0.327 0.169
H 0.393 0.465 0.582
H 0.544 0.845 0.224
H 0.276 0.442 0.839
H 0.005 0.805 0.376
H 0.861 0.952 0.852
H 0.943 0.797 0.154
Si has 2 H at 1.49–1.64 Å; Mo has 4 or 6 H at 1.87–2.14 Å; H–H contacts of 0.74–0.75 Å; Si–Mo contacts of 2.47–2.49 Å; Mo–Mo contacts of 2.83–2.92 Å.
By those neighbours, no two Si share an anion; the Mo polyhedra share corners and edges with one another and form sheets. All the bonds between cations and anions together form isolated groups and sheets.

A calculation below may use another cell or other axes, or relax the structure again.

## Charges and bonding of SiMo3H22 in polymorph S7

It is one ordered structure, in space group P1.

Bader's analysis divides space at the surfaces across which the electron density has no gradient, so that each nucleus has a basin. The basins were found in the density of all electrons, rebuilt from the projector-augmented waves, with the weights of Yu and Trinkle in critic2. The smooth valence density was then added up in them, since a grid can't resolve the cusps at the nuclei.

The cell has 52 atoms, and these vectors in Å, which fix the axes x, y and z and all fractional coordinates: a₁ = (2.9300, 0.0000, 0.0011); a₂ = (-0.0006, 5.0541, 0.0013); a₃ = (-0.8169, -1.2928, 37.6124). The density is that of r²SCAN+rVV10 in VASP at 600 eV, on an 11×7×1 mesh of k-points, and is tabulated on a grid of 48×80×540 points.

```
       N       E                     dE             d eps       ncg     rms          rms(c)
DAV:   1    -0.333746619175E+03   -0.33375E+03   -0.36994E+01 14160   0.255E+01    0.126E+01
DAV:   2    -0.356644744269E+03   -0.22898E+02   -0.14644E+02 15792   0.399E+01    0.281E+01
DAV:   3    -0.325355093541E+03    0.31290E+02   -0.11234E+02 14904   0.245E+01    0.509E+00
DAV:   4    -0.326975120193E+03   -0.16200E+01   -0.49806E+00 13704   0.785E+00    0.283E+00
DAV:   5    -0.327020833104E+03   -0.45713E-01   -0.55260E-01 14488   0.350E+00    0.230E+00
DAV:   6    -0.326959328307E+03    0.61505E-01   -0.14498E-01 15152   0.244E+00    0.153E+00
DAV:   7    -0.326933088548E+03    0.26240E-01   -0.16964E-01 15704   0.249E+00    0.110E+00
DAV:   8    -0.326894476746E+03    0.38612E-01   -0.91425E-02 15128   0.196E+00    0.424E-01
DAV:   9    -0.326892271778E+03    0.22050E-02   -0.20787E-02 13472   0.745E-01    0.337E-01
DAV:  10    -0.326886834718E+03    0.54371E-02   -0.48403E-03 15136   0.494E-01    0.266E-01
DAV:  11    -0.326879515528E+03    0.73192E-02   -0.32270E-03 15264   0.405E-01    0.200E-01
DAV:  12    -0.326871158766E+03    0.83568E-02   -0.21651E-03 14440   0.337E-01    0.164E-01
DAV:  13    -0.326861328998E+03    0.98298E-02   -0.46192E-03 14672   0.430E-01    0.149E-01
DAV:  14    -0.326857596738E+03    0.37323E-02   -0.36964E-03 13888   0.329E-01    0.117E-01
DAV:  15    -0.326853383332E+03    0.42134E-02   -0.13171E-03 14784   0.324E-01    0.845E-02
DAV:  16    -0.326849509728E+03    0.38736E-02   -0.17702E-03 13768   0.287E-01    0.505E-02
DAV:  17    -0.326846823602E+03    0.26861E-02   -0.14795E-03 13072   0.231E-01    0.493E-02
DAV:  18    -0.326844319764E+03    0.25038E-02   -0.10592E-03 11248   0.218E-01    0.372E-02
DAV:  19    -0.326842704382E+03    0.16154E-02   -0.12690E-03 10632   0.203E-01    0.303E-02
DAV:  20    -0.326841543445E+03    0.11609E-02   -0.96104E-04 10208   0.202E-01    0.277E-02
DAV:  21    -0.326841301184E+03    0.24226E-03   -0.18132E-03  9080   0.132E-01    0.235E-02
DAV:  22    -0.326841317645E+03   -0.16460E-04   -0.13615E-03  8944   0.740E-02    0.263E-02
DAV:  23    -0.326841332062E+03   -0.14417E-04   -0.17966E-04  8824   0.286E-02    0.283E-02
DAV:  24    -0.326841313046E+03    0.19016E-04   -0.23634E-06  7456   0.973E-03    0.257E-02
DAV:  25    -0.326841130426E+03    0.18262E-03   -0.47551E-05  8816   0.649E-02    0.328E-02
DAV:  26    -0.326841103331E+03    0.27096E-04   -0.66222E-05  8728   0.288E-02    0.358E-02
DAV:  27    -0.326841074233E+03    0.29098E-04   -0.30561E-05  8728   0.192E-02    0.232E-02
DAV:  28    -0.326841020963E+03    0.53270E-04   -0.16903E-05  7888   0.331E-02    0.229E-02
DAV:  29    -0.326841021708E+03   -0.74473E-06   -0.73491E-05  8584   0.375E-02
   1 F= -.32684102E+03 E0= -.32682398E+03  d E =-.340743E-01
```

This is critic2's table, with the atoms in order of atomic number. Volumes are in bohr³, each of 0.14818 Å³. The last column has the valence electrons in each basin, and the columns cp, ncp and mult, which label the sites, aren't used. Nor are Pop and Lap, the sums of the whole density and its Laplacian, which the cusps spoil.

```
* Integrated atomic properties
# Integrable properties 1 to 4
# Id   cp   ncp   Name  Z   mult     Volume            Pop             Lap          electrons
  1    1    1      H    1   --   2.36711880E+01  1.46026461E+00 -1.82984953E-01  1.46033956E+00
  2    2    2      H    1   --   3.73159101E+01  1.41660761E+00  7.87409723E-02  1.41664587E+00
  3    3    3      H    1   --   2.34960501E+01  1.48422039E+00  9.28681472E-03  1.48430361E+00
  4    4    4      H    1   --   5.46970036E+01  1.57227439E+00 -1.48247886E+00  1.56991532E+00
  5    5    5      H    1   --   5.48036881E+01  1.58011896E+00 -6.15818387E-02  1.57762711E+00
  6    6    6      H    1   --   2.29979401E+01  1.46160884E+00  1.68383335E-01  1.46168599E+00
  7    7    7      H    1   --   3.68320677E+01  1.39959167E+00 -2.42356795E-01  1.39963971E+00
  8    8    8      H    1   --   2.37816174E+01  1.47672384E+00  4.44093940E-03  1.47681015E+00
  9    9    9      H    1   --   7.78940824E+01  1.00896113E+00 -2.80679782E-02  1.00896896E+00
  10   10   10     H    1   --   7.77903170E+01  1.01614970E+00 -1.57166789E-02  1.01583597E+00
  11   11   11     H    1   --   7.88232414E+01  1.00366315E+00  2.15808483E-02  1.00373715E+00
  12   12   12     H    1   --   7.87179691E+01  1.00826998E+00  2.85252618E-03  1.00810496E+00
  13   13   13     H    1   --   8.02533694E+01  1.00862161E+00 -7.73211927E-02  1.00841700E+00
  14   14   14     H    1   --   7.62319099E+01  9.91167731E-01  3.88934790E-02  9.90968487E-01
  15   15   15     H    1   --   7.62070012E+01  9.84056867E-01  7.46446650E-02  9.83596382E-01
  16   16   16     H    1   --   7.94812602E+01  9.91409708E-01  3.37499789E-03  9.91338031E-01
  17   17   17     H    1   --   7.71213970E+01  9.91760206E-01  2.67886862E-02  9.91316114E-01
  18   18   18     H    1   --   7.89737143E+01  9.96120698E-01 -9.94800199E-03  9.96104211E-01
  19   19   19     H    1   --   7.64863968E+01  1.00191860E+00 -3.98181135E-03  1.00154772E+00
  20   20   20     H    1   --   7.82557707E+01  9.88057600E-01  3.89758987E-02  9.88049143E-01
  21   21   21     H    1   --   7.75817634E+01  9.93877194E-01 -5.35519531E-02  9.94055318E-01
  22   22   22     H    1   --   7.84457125E+01  1.00048154E+00 -5.90338386E-02  1.00029436E+00
  23   23   23     H    1   --   7.70036893E+01  9.98904715E-01 -9.82377059E-03  9.98865933E-01
  24   24   24     H    1   --   7.67684639E+01  9.98133095E-01  6.27886529E-02  9.98063998E-01
  25   25   25     H    1   --   7.74204870E+01  1.00012005E+00 -3.96926417E-02  9.99941953E-01
  26   26   26     H    1   --   7.55979158E+01  1.00807262E+00  4.22547780E-04  1.00798532E+00
  27   27   27     H    1   --   6.83530437E+01  9.96136839E-01 -1.44517108E-03  9.96232302E-01
  28   28   28     H    1   --   7.92721836E+01  9.99760211E-01  1.53575831E-02  9.99449759E-01
  29   29   29     H    1   --   7.78451103E+01  1.00123292E+00 -1.11432754E-02  1.00127986E+00
  30   30   30     H    1   --   6.78617821E+01  1.00174538E+00 -9.98794750E-02  1.00183740E+00
  31   31   31     H    1   --   7.46621832E+01  1.00596251E+00 -4.34635245E-03  1.00602462E+00
  32   32   32     H    1   --   6.91092630E+01  1.00247118E+00 -1.59865197E-01  1.00251935E+00
  33   33   33     H    1   --   6.86807438E+01  1.00870287E+00  1.30189892E-02  1.00887748E+00
  34   34   34     H    1   --   7.47174018E+01  1.00194804E+00  1.66257495E-01  1.00199904E+00
  35   35   35     H    1   --   7.26892097E+01  9.93847472E-01  1.37741164E-03  9.93992455E-01
  36   36   36     H    1   --   7.76670084E+01  1.00005487E+00 -7.45061409E-02  9.99981230E-01
  37   37   37     H    1   --   7.54062857E+01  9.91709290E-01  1.35125917E-02  9.91739857E-01
  38   38   38     H    1   --   6.24989809E+01  1.00282738E+00 -3.41251850E-02  1.00285879E+00
  39   39   39     H    1   --   7.93804142E+01  1.01204319E+00  1.35817119E-03  1.01218266E+00
  40   40   40     H    1   --   7.05956043E+01  9.99209131E-01  8.12090721E-02  9.99184379E-01
  41   41   41     H    1   --   6.18480981E+01  1.00838000E+00 -5.44289732E-02  1.00848560E+00
  42   42   42     H    1   --   7.68516888E+01  9.97768839E-01 -4.62533052E-03  9.97415698E-01
  43   43   43     H    1   --   8.53934750E+01  1.61906717E+00  4.41889454E-01  1.61441318E+00
  44   44   44     H    1   --   8.64999509E+01  1.62138509E+00  3.67608613E-01  1.61675799E+00
  45   45   45     Si   14  --   9.13533804E+01  1.29613419E+01  7.95321522E-02  2.99595000E+00
  46   46   46     Si   14  --   9.17754761E+01  1.31750810E+01 -6.09885919E-01  3.02110887E+00
  47   47   47     Mo   42  --   9.23327937E+01  4.02166157E+01  1.50162671E-01  1.35216882E+01
  48   48   48     Mo   42  --   9.29732601E+01  3.98524409E+01  1.84690085E-01  1.32877039E+01
  49   49   49     Mo   42  --   9.96225832E+01  4.88191654E+01  1.76850299E+00  1.36300632E+01
  50   50   50     Mo   42  --   9.73419884E+01  4.01343075E+01 -9.05048286E-02  1.35738880E+01
  51   51   51     Mo   42  --   9.44169714E+01  5.51554495E+01 -4.41201834E-01  1.33340567E+01
  52   52   52     Mo   42  --   9.30344379E+01  4.03560155E+01  3.68463578E-02  1.35461513E+01
------------------------------------------------------------------------------------------------
  Sum                            3.75883325E+03  3.39775826E+02 -7.36366523E-12  1.36000000E+02
```

critic2 took 5.9 s, reading the grids included, with 16 threads (AMD EPYC).

The basins hold 136.000 of the cell's 136 valence electrons, and fill 557.00 of its 557.00 Å³. An atom's charge is the valence count that the calculation gives it, less the electrons N in its basin. Its radius is that of a sphere of the basin's volume.

| Site | Atoms | Fractional position | Valence | N | Charge (e) | Volume (Å³) | Radius (Å) |
| --- | --- | --- | --- | --- | --- | --- | --- |
| Si1 | 1 | 0.933 0.769 0.115 | 4 | 2.996 | +1.004 | 13.54 | 1.48 |
| Si2 | 1 | 0.871 0.984 0.891 | 4 | 3.021 | +0.979 | 13.60 | 1.48 |
| Mo1 | 1 | 0.901 0.045 0.002 | 14 | 13.522 | +0.478 | 13.68 | 1.48 |
| Mo2 | 1 | 0.885 0.359 0.941 | 14 | 13.288 | +0.712 | 13.78 | 1.49 |
| Mo3 | 1 | 0.419 0.890 0.065 | 14 | 13.630 | +0.370 | 14.76 | 1.52 |
| Mo4 | 1 | 0.385 0.861 0.941 | 14 | 13.574 | +0.426 | 14.42 | 1.51 |
| Mo5 | 1 | 0.919 0.398 0.065 | 14 | 13.334 | +0.666 | 13.99 | 1.49 |
| Mo6 | 1 | 0.402 0.546 0.004 | 14 | 13.546 | +0.454 | 13.79 | 1.49 |
| H1 | 1 | 0.409 0.213 0.031 | 1 | 1.460 | -0.460 | 3.51 | 0.94 |
| H2 | 1 | 0.378 0.526 0.917 | 1 | 1.417 | -0.417 | 5.53 | 1.10 |
| H3 | 1 | 0.392 0.203 0.970 | 1 | 1.484 | -0.484 | 3.48 | 0.94 |
| H4 | 1 | 0.933 0.445 0.114 | 1 | 1.570 | -0.570 | 8.11 | 1.25 |
| H5 | 1 | 0.870 0.306 0.891 | 1 | 1.578 | -0.578 | 8.12 | 1.25 |
| H6 | 1 | 0.910 0.728 0.034 | 1 | 1.462 | -0.462 | 3.41 | 0.93 |
| H7 | 1 | 0.425 0.228 0.088 | 1 | 1.400 | -0.400 | 5.46 | 1.09 |
| H8 | 1 | 0.893 0.700 0.971 | 1 | 1.477 | -0.477 | 3.52 | 0.94 |
| H9 | 1 | 0.670 0.491 0.665 | 1 | 1.009 | -0.009 | 11.54 | 1.40 |
| H10 | 1 | 0.414 0.415 0.413 | 1 | 1.016 | -0.016 | 11.53 | 1.40 |
| H11 | 1 | 0.684 0.958 0.551 | 1 | 1.004 | -0.004 | 11.68 | 1.41 |
| H12 | 1 | 0.741 0.922 0.468 | 1 | 1.008 | -0.008 | 11.66 | 1.41 |
| H13 | 1 | 0.182 0.437 0.495 | 1 | 1.008 | -0.008 | 11.89 | 1.42 |
| H14 | 1 | 0.538 0.398 0.676 | 1 | 0.991 | +0.009 | 11.30 | 1.39 |
| H15 | 1 | 0.551 0.322 0.424 | 1 | 0.984 | +0.016 | 11.29 | 1.39 |
| H16 | 1 | 0.296 0.355 0.509 | 1 | 0.991 | +0.009 | 11.78 | 1.41 |
| H17 | 1 | 0.860 0.847 0.454 | 1 | 0.991 | +0.009 | 11.43 | 1.40 |
| H18 | 1 | 0.814 0.857 0.540 | 1 | 0.996 | +0.004 | 11.70 | 1.41 |
| H19 | 1 | 0.146 0.909 0.385 | 1 | 1.002 | -0.002 | 11.33 | 1.39 |
| H20 | 1 | 0.269 0.373 0.593 | 1 | 0.988 | +0.012 | 11.60 | 1.40 |
| H21 | 1 | 0.808 0.487 0.747 | 1 | 0.994 | +0.006 | 11.50 | 1.40 |
| H22 | 1 | 0.783 0.383 0.329 | 1 | 1.000 | 0.000 | 11.62 | 1.41 |
| H23 | 1 | 0.989 0.973 0.636 | 1 | 0.999 | +0.001 | 11.41 | 1.40 |
| H24 | 1 | 0.012 0.263 0.256 | 1 | 0.998 | +0.002 | 11.38 | 1.40 |
| H25 | 1 | 0.186 0.873 0.304 | 1 | 1.000 | 0.000 | 11.47 | 1.40 |
| H26 | 1 | 0.149 0.004 0.714 | 1 | 1.008 | -0.008 | 11.20 | 1.39 |
| H27 | 1 | 0.418 0.511 0.826 | 1 | 0.996 | +0.004 | 10.13 | 1.34 |
| H28 | 1 | 0.667 0.304 0.343 | 1 | 0.999 | +0.001 | 11.75 | 1.41 |
| H29 | 1 | 0.884 0.891 0.621 | 1 | 1.001 | -0.001 | 11.54 | 1.40 |
| H30 | 1 | 0.379 0.232 0.178 | 1 | 1.002 | -0.002 | 10.06 | 1.34 |
| H31 | 1 | 0.940 0.422 0.761 | 1 | 1.006 | -0.006 | 11.06 | 1.38 |
| H32 | 1 | 0.397 0.752 0.214 | 1 | 1.002 | -0.002 | 10.24 | 1.35 |
| H33 | 1 | 0.339 0.988 0.796 | 1 | 1.009 | -0.009 | 10.18 | 1.34 |
| H34 | 1 | 0.867 0.352 0.245 | 1 | 1.002 | -0.002 | 11.07 | 1.38 |
| H35 | 1 | 0.460 0.939 0.780 | 1 | 0.994 | +0.006 | 10.77 | 1.37 |
| H36 | 1 | 0.295 0.785 0.291 | 1 | 1.000 | 0.000 | 11.51 | 1.40 |
| H37 | 1 | 0.280 0.904 0.704 | 1 | 0.992 | +0.008 | 11.17 | 1.39 |
| H38 | 1 | 0.522 0.327 0.169 | 1 | 1.003 | -0.003 | 9.26 | 1.30 |
| H39 | 1 | 0.393 0.465 0.582 | 1 | 1.012 | -0.012 | 11.76 | 1.41 |
| H40 | 1 | 0.544 0.845 0.224 | 1 | 0.999 | +0.001 | 10.46 | 1.36 |
| H41 | 1 | 0.276 0.442 0.839 | 1 | 1.008 | -0.008 | 9.16 | 1.30 |
| H42 | 1 | 0.005 0.805 0.376 | 1 | 0.997 | +0.003 | 11.39 | 1.40 |
| H43 | 1 | 0.861 0.952 0.852 | 1 | 1.614 | -0.614 | 12.65 | 1.45 |
| H44 | 1 | 0.943 0.797 0.154 | 1 | 1.617 | -0.617 | 12.82 | 1.45 |

For an error bar the charges were found again in r²SCAN with lighter settings: 500 eV, an 8×5×1 mesh, a grid of 36×60×450 points and no rVV10.

```
* Integrated atomic properties
# Integrable properties 1 to 4
# Id   cp   ncp   Name  Z   mult     Volume            Pop             Lap          electrons
  1    1    1      H    1   --   2.35787772E+01  1.45554041E+00 -3.18619623E-02  1.45559492E+00
  2    2    2      H    1   --   3.69925826E+01  1.41288260E+00 -4.19071832E-02  1.41300136E+00
  3    3    3      H    1   --   2.33404091E+01  1.47724086E+00 -9.37131550E-03  1.47731021E+00
  4    4    4      H    1   --   5.48173766E+01  1.56987416E+00  1.53734988E+00  1.56763023E+00
  5    5    5      H    1   --   5.49708995E+01  1.58000004E+00 -7.18398610E-01  1.57767493E+00
  6    6    6      H    1   --   2.29419621E+01  1.45821264E+00 -1.67123925E-02  1.45827856E+00
  7    7    7      H    1   --   3.64848093E+01  1.39586353E+00 -1.40899887E-01  1.39593205E+00
  8    8    8      H    1   --   2.36877673E+01  1.47234274E+00 -8.32331512E-03  1.47235607E+00
  9    9    9      H    1   --   7.84863348E+01  1.01596229E+00 -4.40541364E-03  1.01683000E+00
  10   10   10     H    1   --   7.72726712E+01  1.01096923E+00 -2.97968239E-02  1.01070653E+00
  11   11   11     H    1   --   7.80030682E+01  9.96229276E-01 -5.96456283E-03  9.95337381E-01
  12   12   12     H    1   --   7.65793659E+01  9.71578623E-01 -2.39453583E-03  9.70936663E-01
  13   13   13     H    1   --   8.03206773E+01  1.01079254E+00  4.51297178E-02  1.00994880E+00
  14   14   14     H    1   --   7.55592513E+01  9.83884744E-01  7.22771530E-03  9.84447656E-01
  15   15   15     H    1   --   7.66014172E+01  9.89083788E-01 -5.13230833E-02  9.88897411E-01
  16   16   16     H    1   --   7.94786517E+01  9.89400079E-01 -9.37743821E-03  9.88469905E-01
  17   17   17     H    1   --   7.93211201E+01  1.02861796E+00 -2.83745972E-03  1.02816529E+00
  18   18   18     H    1   --   7.95708364E+01  1.00354281E+00  3.52040637E-03  1.00255958E+00
  19   19   19     H    1   --   7.63491518E+01  1.00157593E+00  2.88653418E-03  1.00164972E+00
  20   20   20     H    1   --   7.73575179E+01  9.72974069E-01  1.00064226E-03  9.72340510E-01
  21   21   21     H    1   --   7.85525225E+01  1.00670961E+00 -1.31972708E-03  1.00695117E+00
  22   22   22     H    1   --   7.93899609E+01  1.01387001E+00  3.02701038E-04  1.01386301E+00
  23   23   23     H    1   --   7.80609071E+01  1.01685873E+00 -1.63637720E-02  1.01706144E+00
  24   24   24     H    1   --   7.80946979E+01  1.02023174E+00 -1.59286993E-02  1.02038815E+00
  25   25   25     H    1   --   7.75793173E+01  9.99754504E-01  9.19919606E-03  9.99785101E-01
  26   26   26     H    1   --   7.40304424E+01  9.77799927E-01 -1.35272270E-02  9.78398325E-01
  27   27   27     H    1   --   6.84944572E+01  9.92973107E-01  9.89659276E-03  9.92898655E-01
  28   28   28     H    1   --   7.84235228E+01  9.86455246E-01  2.67578854E-02  9.86443106E-01
  29   29   29     H    1   --   7.68715934E+01  9.83288338E-01  7.75476903E-03  9.83297723E-01
  30   30   30     H    1   --   6.64500742E+01  9.70848985E-01  8.91724865E-03  9.70937256E-01
  31   31   31     H    1   --   7.37805918E+01  9.93275556E-01 -4.64887950E-02  9.93413460E-01
  32   32   32     H    1   --   6.87388739E+01  9.97556955E-01 -2.79744009E-03  9.97631102E-01
  33   33   33     H    1   --   6.86452565E+01  1.00985898E+00 -2.34942099E-02  1.00974198E+00
  34   34   34     H    1   --   7.31455686E+01  9.79502209E-01 -8.11167389E-03  9.79390378E-01
  35   35   35     H    1   --   7.27269144E+01  9.92489961E-01  1.91804280E-02  9.92417662E-01
  36   36   36     H    1   --   7.77460222E+01  1.00059772E+00  1.59115841E-02  1.00050178E+00
  37   37   37     H    1   --   7.71129538E+01  1.02207990E+00  4.40246471E-03  1.02300689E+00
  38   38   38     H    1   --   6.39045423E+01  1.03332519E+00  4.34134155E-02  1.03369852E+00
  39   39   39     H    1   --   8.01765893E+01  1.02713072E+00  8.86837134E-03  1.02656084E+00
  40   40   40     H    1   --   7.10977269E+01  1.00439937E+00 -2.28257558E-02  1.00455259E+00
  41   41   41     H    1   --   6.17321808E+01  1.01134229E+00  6.85294644E-02  1.01121957E+00
  42   42   42     H    1   --   7.69727531E+01  9.98090379E-01 -5.82838834E-04  9.98040660E-01
  43   43   43     H    1   --   8.58846877E+01  1.61313694E+00 -1.85539394E-01  1.60885454E+00
  44   44   44     H    1   --   8.72282742E+01  1.62155590E+00  2.55020901E-01  1.61725175E+00
  45   45   45     Si   14  --   9.15675058E+01  1.26626964E+01  4.24273586E-03  3.00766127E+00
  46   46   46     Si   14  --   9.20959202E+01  1.33860663E+01  1.07326584E+00  3.03681551E+00
  47   47   47     Mo   42  --   9.24077950E+01  3.97248612E+01 -7.85543322E-02  1.35247803E+01
  48   48   48     Mo   42  --   9.27174536E+01  3.93153205E+01 -5.96668055E-02  1.32879730E+01
  49   49   49     Mo   42  --   9.91575366E+01  4.01524615E+01 -6.63982093E-01  1.36264518E+01
  50   50   50     Mo   42  --   9.70464808E+01  3.96853739E+01 -5.65072114E-02  1.35760899E+01
  51   51   51     Mo   42  --   9.41019081E+01  4.83887149E+01 -9.25449119E-01  1.33324334E+01
  52   52   52     Mo   42  --   9.31835665E+01  3.97363184E+01  4.19345891E-02  1.35534216E+01
------------------------------------------------------------------------------------------------
  Sum                            3.75883325E+03  3.22121514E+02 -1.70440745E-12  1.36000000E+02
```

critic2 took 2.1 s, reading the grids included, with 16 threads (Intel(R) Xeon(R) Processor).

The error bar is the size of the change in each element's mean. It covers the settings, but neither the functional nor the choice of how to divide space.

| Element | First run (e) | Lighter settings (e) | ± |
| --- | --- | --- | --- |
| Si | +0.992 | +0.978 | 0.014 |
| Mo | +0.518 | +0.516 | 0.001 |
| H | -0.116 | -0.115 | 0.001 |

Hirshfeld's rule divides space otherwise. It shares the density at each point among the atoms in proportion to their free, neutral densities, and usually gives smaller charges. Here it was applied to the smooth valence density of the first run.

```
* Integrated atomic properties
# Integrable properties 1 to 4
# Id   cp   ncp   Name  Z   mult     Volume            Pop             Lap          electrons
  1    1    1      H    1   --   1.70620078E+01  1.12669621E+00  5.27124206E-01  1.12147528E+00
  2    2    2      H    1   --   2.64359608E+01  1.10782832E+00  3.08936469E-01  1.10324552E+00
  3    3    3      H    1   --   1.67696495E+01  1.13251416E+00  5.36660188E-01  1.12704042E+00
  4    4    4      H    1   --   3.47252558E+01  1.06686772E+00  1.16097640E-01  1.05556049E+00
  5    5    5      H    1   --   3.45819302E+01  1.06627593E+00  1.11065196E-01  1.05478322E+00
  6    6    6      H    1   --   1.66875703E+01  1.13055715E+00  5.52638099E-01  1.12502381E+00
  7    7    7      H    1   --   2.63774833E+01  1.10942322E+00  3.26974046E-01  1.10485421E+00
  8    8    8      H    1   --   1.70140380E+01  1.12988387E+00  5.29214275E-01  1.12461785E+00
  9    9    9      H    1   --   7.73428010E+01  9.99535546E-01  1.66312299E-03  9.99468787E-01
  10   10   10     H    1   --   7.67672990E+01  1.00070864E+00 -1.56906786E-03  1.00033121E+00
  11   11   11     H    1   --   7.83642490E+01  9.99489333E-01 -2.37117664E-03  9.99539606E-01
  12   12   12     H    1   --   7.85175397E+01  9.99540754E-01  1.02707175E-03  9.99286428E-01
  13   13   13     H    1   --   7.98652917E+01  1.00011501E+00  2.96486673E-03  9.99906185E-01
  14   14   14     H    1   --   7.66303902E+01  1.00044036E+00 -2.36132420E-03  1.00032104E+00
  15   15   15     H    1   --   7.72099013E+01  9.99729086E-01  1.78143462E-03  9.99335186E-01
  16   16   16     H    1   --   7.99805983E+01  1.00086705E+00 -2.20040104E-04  1.00079745E+00
  17   17   17     H    1   --   7.75636304E+01  1.00053410E+00 -4.08212733E-04  1.00018522E+00
  18   18   18     H    1   --   7.91448935E+01  9.99109910E-01 -1.14170323E-03  9.99134949E-01
  19   19   19     H    1   --   7.62808907E+01  9.99819048E-01 -2.08362599E-03  9.99442284E-01
  20   20   20     H    1   --   7.89369122E+01  9.99457018E-01  3.15738715E-03  9.99499138E-01
  21   21   21     H    1   --   7.70248534E+01  1.00049017E+00 -3.02150436E-03  1.00068605E+00
  22   22   22     H    1   --   7.88130492E+01  9.99744295E-01  2.67100132E-03  9.99549109E-01
  23   23   23     H    1   --   7.71729114E+01  1.00013788E+00  1.25033694E-03  1.00010794E+00
  24   24   24     H    1   --   7.63879604E+01  9.99826098E-01 -1.43516943E-03  9.99782427E-01
  25   25   25     H    1   --   7.79156336E+01  1.00051457E+00  1.86302676E-03  1.00035018E+00
  26   26   26     H    1   --   7.52851218E+01  9.99162871E-01 -4.51836334E-04  9.99080952E-01
  27   27   27     H    1   --   6.78150706E+01  9.98087370E-01 -2.75443502E-03  9.98121600E-01
  28   28   28     H    1   --   7.88076167E+01  1.00095338E+00 -7.34492354E-04  1.00066000E+00
  29   29   29     H    1   --   7.78292291E+01  1.00038828E+00  3.77282779E-04  1.00038492E+00
  30   30   30     H    1   --   6.70794845E+01  9.99396520E-01 -2.06119137E-03  9.99407513E-01
  31   31   31     H    1   --   7.47582707E+01  9.99223300E-01  3.01866051E-03  9.99268970E-01
  32   32   32     H    1   --   6.94621393E+01  1.00213673E+00 -2.11369742E-03  1.00215870E+00
  33   33   33     H    1   --   6.94046298E+01  1.00451676E+00  1.32938908E-03  1.00462162E+00
  34   34   34     H    1   --   7.45367258E+01  1.00022897E+00  1.29145980E-03  1.00024726E+00
  35   35   35     H    1   --   7.29389713E+01  1.00102404E+00  1.50607048E-03  1.00117713E+00
  36   36   36     H    1   --   7.74774786E+01  1.00059165E+00  9.55880770E-04  1.00050041E+00
  37   37   37     H    1   --   7.56763316E+01  9.99924904E-01 -2.39935998E-03  9.99987448E-01
  38   38   38     H    1   --   6.25298159E+01  1.00468654E+00 -1.50135054E-02  1.00463233E+00
  39   39   39     H    1   --   7.86326124E+01  1.00090780E+00 -2.37697830E-03  1.00097968E+00
  40   40   40     H    1   --   7.10059023E+01  9.99967269E-01 -2.23858119E-03  9.99951452E-01
  41   41   41     H    1   --   6.16323790E+01  1.00562127E+00 -1.53704206E-02  1.00557726E+00
  42   42   42     H    1   --   7.70348276E+01  9.99007580E-01 -1.22962289E-03  9.98684439E-01
  43   43   43     H    1   --   5.29621835E+01  1.05279994E+00  2.89520415E-02  1.03738069E+00
  44   44   44     H    1   --   5.36017654E+01  1.05421801E+00  2.44659783E-02  1.03882972E+00
  45   45   45     Si   14  --   1.35220499E+02  1.39057969E+01  4.30694427E-01  3.98170578E+00
  46   46   46     Si   14  --   1.34969596E+02  1.40953645E+01  4.08240029E-01  3.98235732E+00
  47   47   47     Mo   42  --   9.95555248E+01  4.05777073E+01 -5.56110058E-01  1.38881177E+01
  48   48   48     Mo   42  --   1.09965492E+02  4.03620755E+01 -7.10876017E-01  1.37981318E+01
  49   49   49     Mo   42  --   1.08782396E+02  4.90734665E+01 -7.06736260E-01  1.38727948E+01
  50   50   50     Mo   42  --   1.07708866E+02  4.04469276E+01 -7.15291740E-01  1.38756409E+01
  51   51   51     Mo   42  --   1.10818137E+02  5.56276625E+01 -6.45720710E-01  1.38061568E+01
  52   52   52     Mo   42  --   9.97694771E+01  4.06938768E+01 -5.29828856E-01  1.38891188E+01
------------------------------------------------------------------------------------------------
  Sum                            3.75883325E+03  3.39775826E+02  2.96997982E-11  1.36000000E+02
```

critic2 took 17.7 s, reading the grids included, with 16 threads (AMD EPYC).

| Element | Valence | Mean N | Hirshfeld charge (e) | Bader charge (e) |
| --- | --- | --- | --- | --- |
| Si | 4 | 3.982 | +0.018 | +0.992 |
| Mo | 14 | 13.855 | +0.145 | +0.518 |
| H | 1 | 1.021 | -0.021 | -0.116 |

The nominal charges are oxidation states that were assumed with the composition, and not calculated, so they need not be this structure's. Against them the mean Bader charges are Si +0.99 for +4 (25%), Mo +0.52 for +6 (9%) and H -0.12 for -1 (12%).

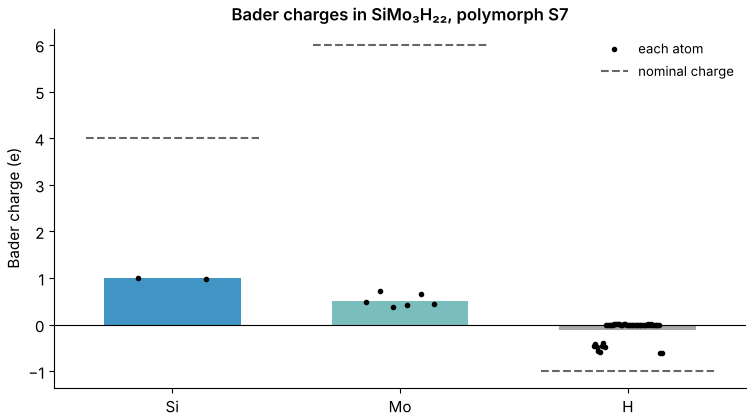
The Bader charge of each atom (dots) and each element's mean (bars), with the assumed nominal charges (dashed).

Neighbours are pairs with no third atom in the sphere that they span, and within 1.2 times either atom's nearest distance, with each distance scaled by the two covalent radii. A contact with under a fifth of the density of the densest one between the same elements is left out, as is one whose line dips twice. Along each pair's straight line the density of all electrons was interpolated, and its least value found. That lies close to the bond critical point of an unbent bond. It is low where closed shells touch, and higher where electrons are shared. Its place divides the distance into two radii.

| Pair | Distance (Å) | In the cell | Least density (e/Å³) | First radius (Å) | Second radius (Å) |
| --- | --- | --- | --- | --- | --- |
| H12–H17 | 0.743 | 1 | 1.850 | 0.37 | 0.37 |
| H13–H16 | 0.743 | 1 | 1.850 | 0.37 | 0.37 |
| H20–H39 | 0.743 | 1 | 1.849 | 0.37 | 0.37 |
| H22–H28 | 0.743 | 1 | 1.850 | 0.37 | 0.37 |
| H23–H29 | 0.743 | 1 | 1.850 | 0.37 | 0.37 |
| H25–H36 | 0.743 | 1 | 1.850 | 0.37 | 0.37 |
| H10–H15 | 0.744 | 1 | 1.850 | 0.37 | 0.37 |
| H11–H18 | 0.744 | 1 | 1.849 | 0.37 | 0.37 |
| H14–H9 | 0.744 | 1 | 1.849 | 0.37 | 0.37 |
| H19–H42 | 0.744 | 1 | 1.849 | 0.37 | 0.37 |
| H21–H31 | 0.744 | 1 | 1.847 | 0.37 | 0.37 |
| H24–H34 | 0.744 | 1 | 1.847 | 0.37 | 0.37 |
| H26–H37 | 0.744 | 1 | 1.848 | 0.37 | 0.37 |
| H32–H40 | 0.744 | 1 | 1.845 | 0.37 | 0.37 |
| H33–H35 | 0.744 | 1 | 1.846 | 0.37 | 0.37 |
| H27–H41 | 0.745 | 1 | 1.837 | 0.37 | 0.37 |
| H30–H38 | 0.745 | 1 | 1.837 | 0.37 | 0.37 |
| Si2–H43 | 1.488 | 1 | 0.848 | 0.74 | 0.74 |
| Si1–H44 | 1.489 | 1 | 0.846 | 0.74 | 0.74 |
| Si2–H5 | 1.627 | 1 | 0.606 | 0.78 | 0.85 |
| Si1–H4 | 1.635 | 1 | 0.600 | 0.78 | 0.85 |
| Si1–Mo3 | 2.475 | 1 | 0.483 | 1.16 | 1.31 |
| Si1–Mo3 | 2.476 | 1 | 0.482 | 1.16 | 1.31 |
| Si2–Mo4 | 2.487 | 2 | 0.473 | 1.17 | 1.32 |
| Mo5–H4 | 1.867 | 1 | 0.545 | 1.18 | 0.69 |
| Mo2–H5 | 1.882 | 1 | 0.530 | 1.19 | 0.70 |
| Mo4–H2 | 1.892 | 1 | 0.485 | 1.17 | 0.72 |
| Mo3–H7 | 1.896 | 1 | 0.504 | 1.19 | 0.70 |
| Mo5–H7 | 1.926 | 2 | 0.486 | 1.21 | 0.71 |
| Mo2–H2 | 1.930 | 2 | 0.463 | 1.20 | 0.73 |
| Mo6–H1 | 1.989 | 1 | 0.417 | 1.25 | 0.74 |
| Mo1–H1 | 1.995 | 2 | 0.418 | 1.26 | 0.74 |
| Mo2–H3 | 1.996 | 2 | 0.406 | 1.24 | 0.76 |
| Mo4–H3 | 2.003 | 1 | 0.394 | 1.22 | 0.78 |
| Mo1–H6 | 2.027 | 1 | 0.393 | 1.26 | 0.77 |
| Mo3–H6 | 2.035 | 2 | 0.386 | 1.26 | 0.77 |
| Mo2–H8 | 2.039 | 1 | 0.388 | 1.26 | 0.77 |
| Mo4–H8 | 2.039 | 2 | 0.383 | 1.26 | 0.77 |
| Mo6–H6 | 2.043 | 2 | 0.385 | 1.27 | 0.78 |
| Mo1–H8 | 2.052 | 1 | 0.383 | 1.27 | 0.78 |
| Mo5–H6 | 2.075 | 1 | 0.371 | 1.29 | 0.79 |
| Mo6–H8 | 2.079 | 2 | 0.364 | 1.29 | 0.79 |
| Mo1–H3 | 2.081 | 2 | 0.362 | 1.29 | 0.79 |
| Mo3–H1 | 2.115 | 1 | 0.330 | 1.29 | 0.82 |
| Mo6–H3 | 2.124 | 1 | 0.337 | 1.30 | 0.83 |
| Mo5–H1 | 2.144 | 2 | 0.337 | 1.31 | 0.84 |
| Mo1–Mo2 | 2.833 | 1 | 0.356 | 1.39 | 1.44 |
| Mo3–Mo6 | 2.833 | 1 | 0.346 | 1.42 | 1.42 |
| Mo1–Mo4 | 2.841 | 2 | 0.338 | 1.42 | 1.42 |
| Mo5–Mo6 | 2.842 | 2 | 0.344 | 1.42 | 1.42 |
| Mo3–Mo5 | 2.885 | 2 | 0.322 | 1.44 | 1.44 |
| Mo4–Mo6 | 2.892 | 1 | 0.303 | 1.45 | 1.45 |
| Mo1–Mo5 | 2.920 | 1 | 0.299 | 1.49 | 1.43 |

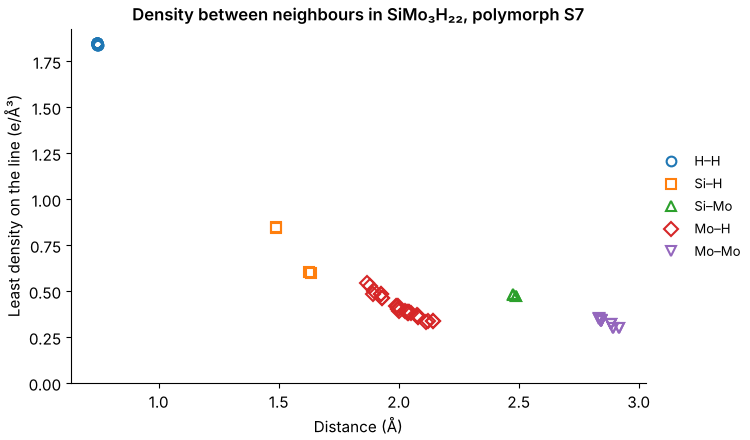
The least electron density on the straight line between each pair of neighbours, against their distance.

This is the density in e/Å³ along the densest contact of each pair of elements, against the share of the way from the first atom to the second.

| Share | H–H, 0.74 Å | Si–H, 1.49 Å | Si–Mo, 2.47 Å | Mo–H, 1.87 Å | Mo–Mo, 2.83 Å |
| --- | --- | --- | --- | --- | --- |
| 0.15 | 2.39 | 43.3 | 8.44 | 52.9 | 9.53 |
| 0.20 | 2.23 | 19.8 | 2.11 | 14.2 | 5.29 |
| 0.25 | 2.1 | 8.44 | 0.823 | 7.85 | 2.68 |
| 0.30 | 2 | 3.64 | 0.592 | 5.46 | 1.29 |
| 0.35 | 1.93 | 1.77 | 0.538 | 3.55 | 0.686 |
| 0.40 | 1.88 | 1.1 | 0.505 | 2.19 | 0.452 |
| 0.45 | 1.86 | 0.888 | 0.485 | 1.35 | 0.371 |
| 0.50 | 1.85 | 0.848 | 0.491 | 0.888 | 0.357 |
| 0.55 | 1.86 | 0.87 | 0.556 | 0.653 | 0.39 |
| 0.60 | 1.88 | 0.917 | 0.758 | 0.558 | 0.493 |
| 0.65 | 1.93 | 0.988 | 1.25 | 0.55 | 0.756 |
| 0.70 | 2 | 1.09 | 2.29 | 0.603 | 1.39 |
| 0.75 | 2.1 | 1.22 | 4.24 | 0.716 | 2.83 |
| 0.80 | 2.23 | 1.38 | 7.07 | 0.896 | 5.49 |
| 0.85 | 2.39 | 1.6 | 14.4 | 1.15 | 9.68 |

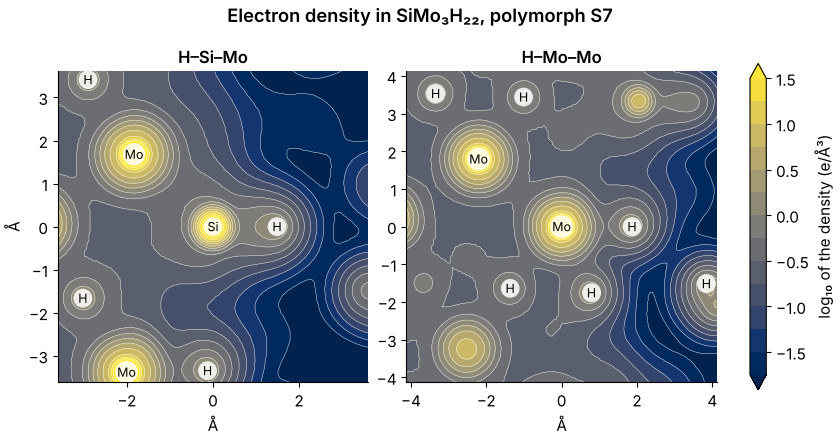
The density of all electrons in planes through H–Si–Mo and H–Mo–Mo, with contours a quarter of a decade apart. Atoms within 0.35 Å of a plane are labelled.

The electron localisation function, ELF, is near 1 where electrons pair, 0.5 in a uniform gas, and near 0 between closed shells. It was found from the smooth valence orbitals on a grid of 18×30×240 points, so it is only qualitative near a nucleus, and means nothing inside the cores. These are its values along the same lines.

| Share | H–H | Si–H | Si–Mo | Mo–H | Mo–Mo |
| --- | --- | --- | --- | --- | --- |
| 0.25 | 1.00 | 0.49 | 0.67 | 0.80 | 0.71 |
| 0.30 | 1.00 | 0.72 | 0.74 | 0.80 | 0.49 |
| 0.35 | 1.00 | 0.86 | 0.76 | 0.76 | 0.29 |
| 0.40 | 1.00 | 0.93 | 0.71 | 0.64 | 0.24 |
| 0.45 | 1.00 | 0.97 | 0.57 | 0.47 | 0.31 |
| 0.50 | 1.00 | 0.98 | 0.40 | 0.32 | 0.37 |
| 0.55 | 1.00 | 0.99 | 0.29 | 0.24 | 0.36 |
| 0.60 | 1.00 | 0.99 | 0.30 | 0.28 | 0.33 |
| 0.65 | 1.00 | 1.00 | 0.45 | 0.45 | 0.39 |
| 0.70 | 1.00 | 1.00 | 0.66 | 0.70 | 0.58 |
| 0.75 | 1.00 | 1.00 | 0.78 | 0.88 | 0.76 |

| Pair | Mean ELF where the density is least |
| --- | --- |
| H–H | 1.00 |
| Si–H | 0.92 |
| Si–Mo | 0.51 |
| Mo–H | 0.25 |
| Mo–Mo | 0.34 |

Only the outer shell of Si counts in this ELF, which raises it beside that element even where a bond is ionic. A high value there doesn't show covalent bonding.

Its maxima above 0.6 that lie over 0.45 Å from every nucleus mark bonding pairs, lone pairs, or the closed outer shell of an anion or a cation. One this close to a heavy atom can lie inside its core. In a void with almost no density the function is unreliable. Those over 0.5 Å beyond the nearest atom's covalent radius aren't listed. This is the highest beside each site.

| Nearest site | ELF | Fractional position | Distance (Å) | Next nearest | Its distance (Å) |
| --- | --- | --- | --- | --- | --- |
| H14 | 1.00 | 0.667 0.467 0.679 | 0.52 | H9 | 0.54 |
| H22 | 1.00 | 0.667 0.400 0.338 | 0.47 | H28 | 0.53 |
| H28 | 1.00 | 0.667 0.400 0.342 | 0.49 | H22 | 0.59 |
| H9 | 1.00 | 0.667 0.400 0.662 | 0.47 | H14 | 0.64 |
| H18 | 1.00 | 0.667 0.900 0.538 | 0.49 | H11 | 0.57 |
| H11 | 1.00 | 0.667 0.867 0.554 | 0.48 | H18 | 0.69 |
| H12 | 1.00 | 0.667 0.867 0.458 | 0.51 | H17 | 0.60 |
| H17 | 1.00 | 0.667 0.833 0.458 | 0.60 | H12 | 0.61 |
| H21 | 1.00 | 0.722 0.433 0.754 | 0.47 | H31 | 0.69 |
| H10 | 1.00 | 0.500 0.433 0.425 | 0.51 | H15 | 0.58 |
| H15 | 1.00 | 0.500 0.400 0.429 | 0.46 | H10 | 0.65 |
| H40 | 1.00 | 0.500 0.833 0.212 | 0.47 | H32 | 0.51 |
| H32 | 1.00 | 0.500 0.733 0.225 | 0.53 | H40 | 0.58 |
| H33 | 1.00 | 0.500 0.000 0.792 | 0.50 | H35 | 0.55 |
| H30 | 1.00 | 0.500 0.233 0.171 | 0.46 | H38 | 0.49 |

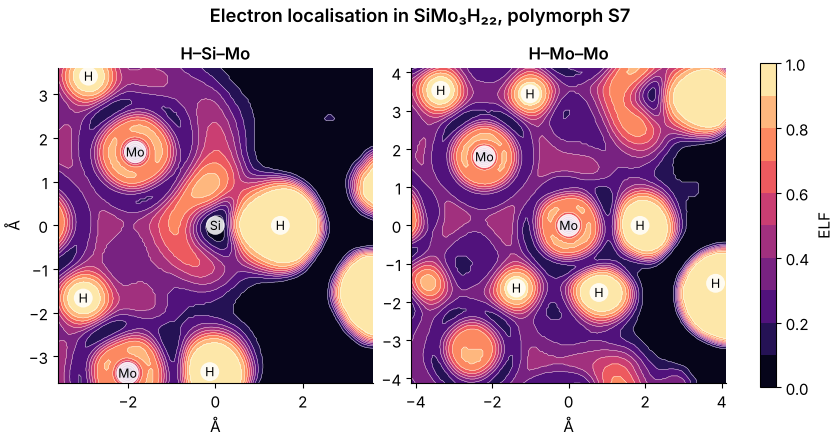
The electron localisation function of the valence electrons in planes through H–Si–Mo and H–Mo–Mo. Atoms within 0.35 Å of a plane are labelled, and values inside their cores mean nothing. Any specks or ragged edges where the density is low are numerical noise.

VASP averages an electron's electrostatic energy in the smooth density over a small sphere round each nucleus. Between atoms of one element, a lower energy tends to bind the core electrons more tightly. It isn't a core level, which also feels exchange and correlation, and the true shape of the atom's own shells inside its sphere. So calculated core levels can split by more or less. These are VASP's values in eV, with the atoms in order of atomic number.

```
 average (electrostatic) potential at core
       1 -37.4384       2 -36.7228       3 -37.5093       4 -36.4754       5 -36.5148
       6 -37.4771       7 -36.6482       8 -37.3743       9 -36.3342      10 -36.3908
      11 -36.3692      12 -36.3500      13 -36.3195      14 -36.3380      15 -36.3884
      16 -36.3196      17 -36.3538      18 -36.3664      19 -36.4129      20 -36.3197
      21 -36.2440      22 -36.3326      23 -36.3136      24 -36.3216      25 -36.3012
      26 -36.3336      27 -36.3006      28 -36.3341      29 -36.3120      30 -36.3502
      31 -36.2434      32 -36.3428      33 -36.1983      34 -36.3215      35 -36.1907
      36 -36.3013      37 -36.3329      38 -36.3649      39 -36.3225      40 -36.3410
      41 -36.3202      42 -36.4107      43 -35.8940      44 -35.9173      45 -91.8602
      46 -91.8356      47-112.4138      48-112.8866      49-112.5366      50-112.4954
      51-112.8425      52-112.4352
```

| Site | Energy at the core (eV) | Below the element's mean (eV) | Madelung potential of the Bader charges (V) | Of the nominal charges (V) |
| --- | --- | --- | --- | --- |
| Si1 | -91.860 | +0.01 | -3.97 | +753.24 |
| Si2 | -91.836 | -0.01 | -4.71 | +749.13 |
| Mo1 | -112.414 | -0.19 | +6.86 | +1175.21 |
| Mo2 | -112.887 | +0.28 | +2.41 | +1026.86 |
| Mo3 | -112.537 | -0.07 | +8.39 | +1037.75 |
| Mo4 | -112.495 | -0.11 | +7.28 | +1036.41 |
| Mo5 | -112.843 | +0.24 | +3.75 | +1030.81 |
| Mo6 | -112.435 | -0.17 | +7.28 | +1175.20 |
| H1 | -37.438 | +1.01 | +18.13 | +1230.77 |
| H2 | -36.723 | +0.29 | +12.40 | +974.56 |
| H3 | -37.509 | +1.08 | +18.84 | +1219.61 |
| H4 | -36.475 | +0.04 | +12.02 | +804.44 |
| H5 | -36.515 | +0.08 | +11.04 | +797.68 |
| H6 | -37.477 | +1.04 | +18.79 | +1229.23 |
| H7 | -36.648 | +0.21 | +12.92 | +981.13 |
| H8 | -37.374 | +0.94 | +18.11 | +1222.61 |
| H9 | -36.334 | -0.10 | -3.99 | -578.73 |
| H10 | -36.391 | -0.04 | -3.46 | -779.93 |
| H11 | -36.369 | -0.06 | -3.92 | -842.94 |
| H12 | -36.350 | -0.08 | -3.68 | -854.90 |
| H13 | -36.319 | -0.11 | -3.73 | -867.10 |
| H14 | -36.338 | -0.10 | -4.36 | -539.37 |
| H15 | -36.388 | -0.04 | -4.11 | -799.81 |
| H16 | -36.320 | -0.11 | -4.10 | -867.29 |
| H17 | -36.354 | -0.08 | -4.00 | -841.77 |
| H18 | -36.366 | -0.07 | -4.06 | -852.63 |
| H19 | -36.413 | -0.02 | -3.71 | -715.27 |
| H20 | -36.320 | -0.11 | -4.30 | -778.94 |
| H21 | -36.244 | -0.19 | -4.45 | -212.24 |
| H22 | -36.333 | -0.10 | – | -533.97 |
| H23 | -36.314 | -0.12 | -4.14 | -674.88 |
| H24 | -36.322 | -0.11 | -3.66 | -194.40 |
| H25 | -36.301 | -0.13 | – | -431.35 |
| H26 | -36.334 | -0.10 | -4.11 | -378.00 |
| H27 | -36.301 | -0.13 | -3.64 | +287.16 |
| H28 | -36.334 | -0.10 | – | -583.89 |
| H29 | -36.312 | -0.12 | -4.08 | -715.44 |
| H30 | -36.350 | -0.08 | -2.47 | +301.83 |
| H31 | -36.243 | -0.19 | -4.23 | -132.48 |
| H32 | -36.343 | -0.09 | -3.78 | +61.34 |
| H33 | -36.198 | -0.24 | -4.57 | +81.33 |
| H34 | -36.322 | -0.11 | -3.55 | -133.67 |
| H35 | -36.191 | -0.24 | -4.73 | -21.39 |
| H36 | -36.301 | -0.13 | – | -369.44 |
| H37 | -36.333 | -0.10 | -4.41 | -425.63 |
| H38 | -36.365 | -0.07 | -2.05 | +372.04 |
| H39 | -36.322 | -0.11 | -3.81 | -799.96 |
| H40 | -36.341 | -0.09 | – | -7.58 |
| H41 | -36.320 | -0.11 | -2.85 | +381.62 |
| H42 | -36.411 | -0.02 | -3.79 | -689.14 |
| H43 | -35.894 | -0.54 | +6.76 | +502.92 |
| H44 | -35.917 | -0.52 | +7.89 | +506.41 |

The Madelung potentials are Ewald sums over point charges at the other nuclei. A higher one binds electrons more tightly, but it leaves out the atom's own charge and the shapes of its neighbours, so it need not follow small shifts. Their energy, E = ½ Σ qV, is -0.57 eV per atom with the Bader charges and 476.64 with the nominal ones.

## Powder patterns and thermal motion of polymorph S7

DFT here is VASP in r²SCAN+rVV10.

The phonons here are calculated in the learned interatomic potential that was used for the structure search.

A powder pattern is how a laboratory would recognise the phase. The lines' places follow from the cell by Bragg's law, λ = 2d sin θ, and their strengths from the structure factor F = Σ f·exp(−2π² g·U·g)·exp(2πi g·r), summed over the atoms. Here g is the reciprocal vector of length 1/d, r an atom's place, U its tensor of mean square displacements, and f its scattering strength. For X-rays f starts at the atomic number and falls with sin θ/λ, and for neutrons it's a fixed length, which doesn't grow with the atomic number. Both come from standard tables for neutral, natural atoms. The wavelength is set to λ = 1.5406 Å (copper Kα₁) throughout.

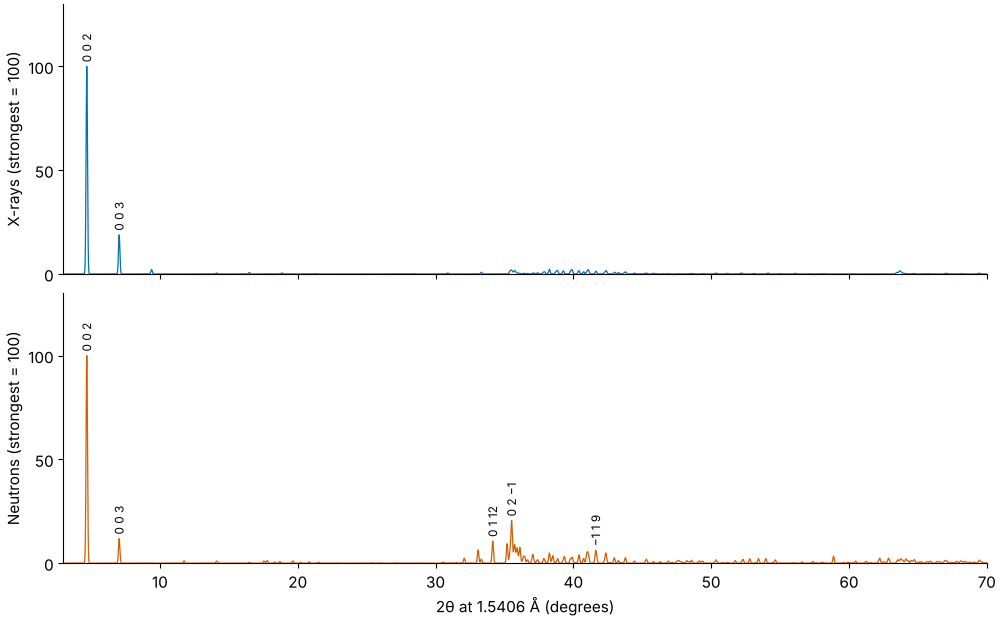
The calculated powder pattern of S7, for X-rays (top) and neutrons (bottom). Lines are given a full width of 0.12°, and some strong peaks are labelled, in the conventional cell of S7, by the reflection that adds the most at their top.

### Polymorph S7

DFT's static cell, in P1, has a = 2.930, b = 5.054 and c = 37.643 Å, with α = 92.0°, β = 91.2° and γ = 90.0°. No thermal expansion could be calculated for it, so that cell is used, and a warm sample's lines would shift.

Its harmonic phonons in the learned potential aren't all real as interpolated, so no thermal factors are applied, and the lines at high angles are too strong.

#### The strongest X-ray line, worked through

For 0 0 2, d = 18.8065 Å, so 2θ = 4.69° and sin θ/λ = 0.0266 per Å. Each element's sum is over its atoms in the calculated cell of 52, and holds their phases.

| Element | f (electrons) | Sum, real part | Imaginary part |
| --- | --- | --- | --- |
| H | 0.99 | −3.403 | −0.220 |
| Si | 13.83 | 0.327 | 0.012 |
| Mo | 41.68 | 4.846 | 0.178 |

Adding f times each sum gives |F| = 203.3 electrons. The line's strength is |F|² times the number of equivalent reflections, 2, times the Lorentz and polarisation factor (1 + cos²2θ)/(sin²θ·cos θ) = 1189.1. Neutrons have the same form without the factor 1 + cos²2θ.

#### Lines

From 2θ = 3.1° to 70°, 65 distinct reflections reach 1% of the strongest for X-rays or for neutrons. Reflections that overlap are listed apart.

| h k l | d (Å) | 2θ (°) | Equivalents | X-ray F (electrons) | X-ray strength (strongest = 100) | Neutron F (fm) | Neutron strength (strongest = 100) |
| --- | --- | --- | --- | --- | --- | --- | --- |
| 0 0 2 | 18.8065 | 4.69 | 2 | 203.3 | 100.0 | 46.7 | 100.0 |
| 0 0 3 | 12.5377 | 7.04 | 2 | 132.6 | 18.8 | 24.0 | 11.8 |
| 0 0 4 | 9.4032 | 9.40 | 2 | 59.7 | 2.1 | 3.0 | 0.1 |
| 0 0 5 | 7.5226 | 11.75 | 2 | 0.6 | 0.0 | 12.4 | 1.1 |
| 0 0 6 | 6.2688 | 14.12 | 2 | 41.3 | 0.4 | 14.0 | 1.0 |
| 0 1 1 | 4.9839 | 17.78 | 2 | 23.6 | 0.1 | 19.7 | 1.3 |
| 0 1 −4 | 4.5145 | 19.65 | 2 | 23.5 | 0.1 | 20.2 | 1.1 |
| 0 1 11 | 2.7878 | 32.08 | 2 | 25.2 | 0.0 | 47.8 | 2.4 |
| 0 1 −12 | 2.7050 | 33.09 | 2 | 36.3 | 0.1 | 80.2 | 6.4 |
| 0 0 14 | 2.6866 | 33.32 | 2 | 136.8 | 0.8 | 44.6 | 1.9 |
| 0 1 12 | 2.6235 | 34.15 | 2 | 13.6 | 0.0 | 106.6 | 10.6 |
| 0 1 −13 | 2.5484 | 35.19 | 2 | 7.4 | 0.0 | 101.6 | 9.1 |
| 1 −1 0 | 2.5350 | 35.38 | 2 | 100.3 | 0.4 | 51.7 | 2.3 |
| 1 1 0 | 2.5331 | 35.41 | 2 | 95.8 | 0.4 | 39.6 | 1.4 |
| −1 1 1 | 2.5295 | 35.46 | 2 | 89.4 | 0.3 | 42.1 | 1.5 |
| 0 2 −1 | 2.5257 | 35.51 | 2 | 89.3 | 0.3 | 122.9 | 13.1 |
| 0 2 0 | 2.5256 | 35.52 | 2 | 125.6 | 0.6 | 57.8 | 2.9 |
| 1 1 −2 | 2.5223 | 35.56 | 2 | 96.0 | 0.4 | 72.2 | 4.5 |
| −1 1 2 | 2.5127 | 35.70 | 2 | 73.4 | 0.2 | 47.5 | 1.9 |
| 1 −1 2 | 2.5118 | 35.72 | 2 | 90.5 | 0.3 | 52.0 | 2.3 |
| 1 0 −8 | 2.5104 | 35.74 | 2 | 19.9 | 0.0 | 41.6 | 1.5 |
| 0 0 15 | 2.5075 | 35.78 | 2 | 171.9 | 1.1 | 69.5 | 4.1 |
| 1 1 2 | 2.4987 | 35.91 | 2 | 54.9 | 0.1 | 88.3 | 6.6 |
| 0 2 2 | 2.4919 | 36.01 | 2 | 77.6 | 0.2 | 39.2 | 1.3 |
| −1 1 3 | 2.4854 | 36.11 | 2 | 51.2 | 0.1 | 70.0 | 4.1 |
| 1 −1 3 | 2.4841 | 36.13 | 2 | 67.5 | 0.2 | 64.0 | 3.5 |
| 1 1 −4 | 2.4681 | 36.37 | 2 | 57.1 | 0.1 | 54.4 | 2.5 |
| 1 0 8 | 2.4628 | 36.45 | 2 | 24.3 | 0.0 | 40.7 | 1.4 |
| 0 2 3 | 2.4597 | 36.50 | 2 | 55.1 | 0.1 | 35.2 | 1.0 |
| −1 1 4 | 2.4485 | 36.67 | 2 | 59.5 | 0.1 | 41.8 | 1.4 |
| 1 1 −5 | 2.4269 | 37.01 | 2 | 71.0 | 0.2 | 36.5 | 1.1 |
| 1 1 4 | 2.4244 | 37.05 | 2 | 67.4 | 0.2 | 50.6 | 2.1 |
| 1 0 −9 | 2.4232 | 37.07 | 2 | 22.8 | 0.0 | 41.1 | 1.4 |
| 1 −1 5 | 2.4013 | 37.42 | 2 | 97.3 | 0.3 | 38.3 | 1.2 |
| 1 0 9 | 2.3751 | 37.85 | 2 | 20.9 | 0.0 | 44.7 | 1.5 |
| 0 0 16 | 2.3508 | 38.26 | 2 | 195.1 | 1.2 | 71.5 | 3.9 |
| 0 1 14 | 2.3392 | 38.45 | 2 | 10.8 | 0.0 | 38.4 | 1.1 |
| 1 0 −10 | 2.3354 | 38.52 | 2 | 10.8 | 0.0 | 63.7 | 3.0 |
| 0 2 6 | 2.3154 | 38.86 | 2 | 166.5 | 0.9 | 49.7 | 1.8 |
| 1 0 10 | 2.2876 | 39.36 | 2 | 6.1 | 0.0 | 62.7 | 2.8 |
| 1 1 −8 | 2.2639 | 39.78 | 2 | 181.5 | 1.0 | 53.9 | 2.1 |
| 0 2 7 | 2.2563 | 39.92 | 2 | 182.0 | 1.0 | 55.1 | 2.1 |
| 1 −1 8 | 2.2301 | 40.41 | 2 | 181.6 | 0.9 | 72.9 | 3.7 |
| 0 0 17 | 2.2125 | 40.75 | 2 | 197.3 | 1.1 | 57.6 | 2.2 |
| 1 1 −9 | 2.2012 | 40.97 | 2 | 177.5 | 0.9 | 71.3 | 3.4 |
| 1 1 8 | 2.1977 | 41.04 | 2 | 169.6 | 0.8 | 64.5 | 2.8 |
| 0 2 −9 | 2.1949 | 41.09 | 2 | 163.4 | 0.7 | 43.4 | 1.3 |
| 0 2 8 | 2.1939 | 41.11 | 2 | 172.5 | 0.8 | 48.5 | 1.6 |
| −1 1 9 | 2.1687 | 41.61 | 2 | 165.7 | 0.7 | 82.7 | 4.5 |
| 1 −1 9 | 2.1661 | 41.66 | 2 | 166.7 | 0.7 | 60.8 | 2.4 |
| 1 1 9 | 2.1329 | 42.34 | 2 | 158.2 | 0.6 | 73.4 | 3.4 |
| 0 2 −10 | 2.1307 | 42.39 | 2 | 158.0 | 0.6 | 47.1 | 1.4 |
| −1 1 10 | 2.1035 | 42.96 | 2 | 147.7 | 0.5 | 60.7 | 2.3 |
| 0 0 18 | 2.0896 | 43.26 | 2 | 173.4 | 0.7 | 45.2 | 1.2 |
| 1 1 10 | 2.0673 | 43.75 | 2 | 128.7 | 0.4 | 53.2 | 1.7 |
| 0 2 −11 | 2.0655 | 43.79 | 2 | 134.0 | 0.4 | 42.7 | 1.1 |
| 1 0 15 | 1.8852 | 48.24 | 2 | 10.8 | 0.0 | 47.5 | 1.1 |
| 1 0 −16 | 1.8528 | 49.13 | 2 | 10.6 | 0.0 | 45.7 | 1.0 |
| 0 2 −15 | 1.8106 | 50.36 | 2 | 88.9 | 0.1 | 47.7 | 1.1 |
| −1 2 9 | 1.7321 | 52.81 | 2 | 11.0 | 0.0 | 51.8 | 1.2 |
| 1 2 9 | 1.7131 | 53.44 | 2 | 18.1 | 0.0 | 57.5 | 1.4 |
| 1 2 −11 | 1.6978 | 53.96 | 2 | 15.4 | 0.0 | 65.4 | 1.8 |
| 0 0 24 | 1.5672 | 58.88 | 2 | 56.5 | 0.0 | 83.0 | 2.5 |
| 0 3 11 | 1.4905 | 62.24 | 2 | 14.6 | 0.0 | 79.1 | 2.1 |
| 0 3 −13 | 1.4773 | 62.85 | 2 | 13.6 | 0.0 | 78.5 | 2.0 |

### Limits

Texture, absorption, anomalous scattering and diffuse scattering are left out. The peaks' angles have no error bar, since the learned potential's relaxed structure is too far from DFT's for their lines to be compared. No thermal factors or expansion could be calculated for S7, since too many of its interpolated phonons in the learned potential are imaginary. Ordinary hydrogen gives neutrons a large incoherent background, and the deuteride's strengths would differ.

## Optical properties of SiMo3H22 in polymorph S7

It is one ordered structure, in space group P1.

#### Set-up

The cell has 52 atoms, and these vectors in Å, which fix the axes x, y and z and all fractional coordinates: a₁ = (2.9300, 0.0000, 0.0011); a₂ = (-0.0006, 5.0541, 0.0013); a₃ = (-0.8169, -1.2928, 37.6124). The ground state is that of r²SCAN+rVV10 in VASP, at 600 eV on an 11×7×1 mesh, with 136 valence electrons.

```
       N       E                     dE             d eps       ncg     rms          rms(c)
DAV:   1    -0.333746619132E+03   -0.33375E+03   -0.36994E+01 14160   0.255E+01    0.126E+01
DAV:   2    -0.356644744126E+03   -0.22898E+02   -0.14644E+02 15792   0.399E+01    0.281E+01
DAV:   3    -0.325355093541E+03    0.31290E+02   -0.11234E+02 14904   0.245E+01    0.509E+00
DAV:   4    -0.326975120192E+03   -0.16200E+01   -0.49806E+00 13704   0.785E+00    0.283E+00
DAV:   5    -0.327020833102E+03   -0.45713E-01   -0.55260E-01 14488   0.350E+00    0.230E+00
DAV:   6    -0.326959328306E+03    0.61505E-01   -0.14498E-01 15152   0.244E+00    0.153E+00
DAV:   7    -0.326933088547E+03    0.26240E-01   -0.16964E-01 15704   0.249E+00    0.110E+00
DAV:   8    -0.326894476746E+03    0.38612E-01   -0.91425E-02 15128   0.196E+00    0.424E-01
DAV:   9    -0.326892271777E+03    0.22050E-02   -0.20787E-02 13472   0.745E-01    0.337E-01
DAV:  10    -0.326886834717E+03    0.54371E-02   -0.48403E-03 15136   0.494E-01    0.266E-01
DAV:  11    -0.326879515527E+03    0.73192E-02   -0.32270E-03 15264   0.405E-01    0.200E-01
DAV:  12    -0.326871158765E+03    0.83568E-02   -0.21651E-03 14440   0.337E-01    0.164E-01
DAV:  13    -0.326861328998E+03    0.98298E-02   -0.46192E-03 14672   0.430E-01    0.149E-01
DAV:  14    -0.326857596738E+03    0.37323E-02   -0.36964E-03 13888   0.329E-01    0.117E-01
DAV:  15    -0.326853383332E+03    0.42134E-02   -0.13171E-03 14784   0.324E-01    0.845E-02
DAV:  16    -0.326849509728E+03    0.38736E-02   -0.17702E-03 13768   0.287E-01    0.505E-02
DAV:  17    -0.326846823602E+03    0.26861E-02   -0.14795E-03 13072   0.231E-01    0.493E-02
DAV:  18    -0.326844319764E+03    0.25038E-02   -0.10592E-03 11248   0.218E-01    0.372E-02
DAV:  19    -0.326842704382E+03    0.16154E-02   -0.12690E-03 10632   0.203E-01    0.303E-02
DAV:  20    -0.326841543445E+03    0.11609E-02   -0.96104E-04 10208   0.202E-01    0.277E-02
DAV:  21    -0.326841301184E+03    0.24226E-03   -0.18131E-03  9080   0.132E-01    0.235E-02
DAV:  22    -0.326841317645E+03   -0.16460E-04   -0.13615E-03  8944   0.740E-02    0.263E-02
DAV:  23    -0.326841332062E+03   -0.14417E-04   -0.17966E-04  8824   0.286E-02    0.283E-02
DAV:  24    -0.326841313046E+03    0.19016E-04   -0.23634E-06  7456   0.973E-03    0.257E-02
DAV:  25    -0.326841130426E+03    0.18262E-03   -0.47551E-05  8816   0.649E-02    0.328E-02
DAV:  26    -0.326841103331E+03    0.27095E-04   -0.66222E-05  8728   0.288E-02    0.358E-02
DAV:  27    -0.326841074233E+03    0.29098E-04   -0.30561E-05  8728   0.192E-02    0.232E-02
DAV:  28    -0.326841020963E+03    0.53270E-04   -0.16903E-05  7888   0.331E-02    0.229E-02
DAV:  29    -0.326841021708E+03   -0.74485E-06   -0.73491E-05  8584   0.375E-02
   1 F= -.32684102E+03 E0= -.32682398E+03  d E =-.340743E-01
```

Its density was then held while many empty bands were found on other meshes. ε₂ is the sum of the squared dipoles of all the vertical transitions at each energy, broadened by Gaussians of 0.2 eV, and ε₁ follows from it by the Kramers–Kronig relation. This treats electrons and holes as independent, so it has no excitons, no local fields and no transitions that need a phonon. These are the optical run's main settings.

```
ENCUT = 600
NBANDS = 233
ISMEAR = 0
SIGMA = 0.2
METAGGA = R2SCAN
LUSE_VDW = True
BPARAM = 11.95
CPARAM = 0.0093
ICHARG = 11
LOPTICS = True
OMEGAMAX = 120
NEDOS = 12001
CSHIFT = 0.01
```

#### Convergence

Bands cross the Fermi level, so there is no gap, and the free electrons screen light with a plasma energy ωp, which their velocities at the Fermi level set. The run has no spin. Magnetic order or a larger cell, which it doesn't allow, could open a gap. A run is complete up to its top band's lowest level, measured from the Fermi level, and VASP rounds the number of bands up to suit its processors.

On the 11×7×2 mesh VASP gives this tensor of ωp², in eV²:

```
 plasma frequency squared (from intraband transitions)
       2.630      -0.011       0.001
      -0.011       2.346       0.001
       0.001       0.001       0.000
```

On the 12×7×2 mesh VASP gives this tensor of ωp², in eV²:

```
 plasma frequency squared (from intraband transitions)
       3.187      -0.000       0.001
      -0.000       2.244       0.001
       0.001       0.001       0.000
```

On the 13×8×2 mesh VASP gives this tensor of ωp², in eV²:

```
 plasma frequency squared (from intraband transitions)
       3.376       0.000       0.001
       0.000       2.613       0.001
       0.001       0.001       0.000
```

| Mesh | Distinct points | Bands | Complete to (eV) | ωp² along x (eV²) | Along y | Along z |
| --- | --- | --- | --- | --- | --- | --- |
| 11×7×2 | 78 | 240 | 23.7 | 2.63 | 2.35 | 0.00 |
| 12×7×2 | 86 | 240 | 23.78 | 3.19 | 2.24 | 0.00 |
| 13×8×2 | 106 | 240 | 23.66 | 3.38 | 2.61 | 0.00 |

A metal's sums are rough, so the meshes are averaged. The free electrons add −ωp² / (ω (ω + iγ)) to the tensor, with an assumed damping γ of 0.1 eV. VASP's mean ωp² is 1.822 eV², whose root is 1.35 eV.

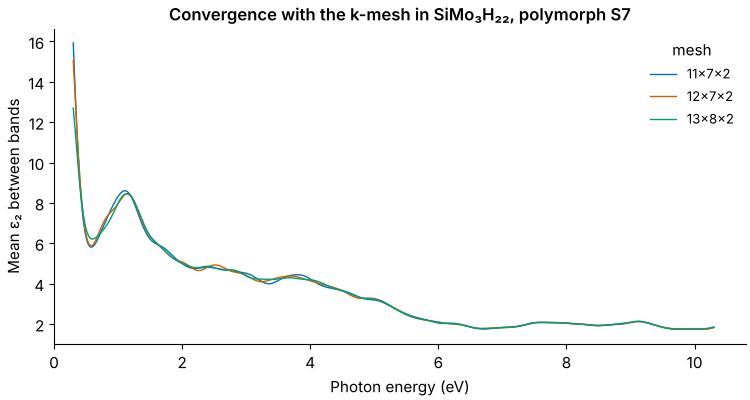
The mean ε₂ of transitions between bands on each k-mesh, as calculated, with no shift and no further smoothing.

#### The spectrum

 These are rows of VASP's imaginary part, every 0.1 eV and then every 0.5, on the 13×8×2 mesh, which has only the transitions between bands.

```
  frequency dependent IMAGINARY DIELECTRIC FUNCTION (independent particle, no local field effects) density-density
     E(ev)      X         Y         Z
    0.100000   15.769290   14.630367    0.194332
    0.200000   22.652709   20.532750    0.478517
    0.300000   19.811093   17.339713    0.937103
    0.400000   13.632685   11.577134    1.632585
    0.500000    9.320427    8.211585    2.604145
    0.600000    7.392820    7.386781    3.836630
    0.700000    6.761525    7.384132    5.114704
    0.800000    6.909194    7.347491    6.127199
    0.900000    7.544436    7.638389    6.817269
    1.000000    8.229278    8.417434    7.331566
    1.100000    8.606527    8.947849    7.708886
    1.200000    8.434043    8.757445    7.805676
    1.300000    7.643055    8.028541    7.576213
    1.400000    6.566057    7.039048    7.306750
    1.500000    5.713811    6.157480    7.217347
    1.600000    5.240030    5.647566    7.118739
    1.700000    4.920275    5.481446    6.734562
    1.800000    4.664854    5.550721    6.023388
    1.900000    4.646559    5.684492    5.177245
    2.000000    4.941795    5.704227    4.379347
    2.100000    5.346668    5.579960    3.704751
    2.200000    5.675248    5.422231    3.276210
    2.300000    5.950577    5.383814    3.119611
    2.400000    6.084994    5.457908    3.049224
    2.500000    5.913467    5.499307    2.982626
    2.600000    5.580330    5.479549    3.028008
    2.700000    5.335122    5.431508    3.267132
    2.800000    5.136152    5.283114    3.609302
    2.900000    4.845461    5.023802    3.814233
    3.000000    4.555424    4.792442    3.785443
    3.100000    4.420165    4.661013    3.694771
    3.200000    4.434249    4.555847    3.690620
    3.300000    4.513018    4.413040    3.725183
    3.400000    4.601841    4.303739    3.716647
    3.500000    4.696475    4.324132    3.670303
    3.600000    4.774904    4.420027    3.637372
    3.700000    4.772225    4.458874    3.634497
    3.800000    4.713854    4.406700    3.626923
    3.900000    4.698473    4.323899    3.614316
    4.000000    4.698288    4.248791    3.623394
    4.100000    4.607140    4.148353    3.633208
    4.200000    4.419770    3.966383    3.630750
    4.300000    4.201154    3.718885    3.654131
    4.400000    3.994544    3.503124    3.709520
    4.500000    3.803512    3.354083    3.754354
    4.600000    3.604526    3.194769    3.774731
    4.700000    3.391269    2.982060    3.816053
    4.800000    3.206383    2.769508    3.925219
    4.900000    3.081483    2.612674    4.082887
    5.000000    2.983308    2.503244    4.208205
    5.100000    2.861958    2.397358    4.190144
    5.200000    2.705021    2.272150    3.992935
    5.300000    2.531979    2.133994    3.723838
    5.400000    2.369887    2.003843    3.468291
    5.500000    2.248573    1.912182    3.211750
    5.600000    2.190328    1.865652    2.958341
    5.700000    2.180135    1.830846    2.765016
    5.800000    2.172211    1.773283    2.659384
    5.900000    2.140700    1.699696    2.596087
    6.000000    2.098385    1.651780    2.515640
    6.100000    2.079961    1.649925    2.405670
    6.200000    2.103417    1.667159    2.297454
    6.300000    2.119527    1.659189    2.208432
    6.400000    2.066936    1.609859    2.120209
    6.500000    1.966825    1.545004    2.036573
    6.600000    1.887744    1.494333    1.988499
    6.700000    1.864748    1.469525    1.974369
    6.800000    1.877758    1.482426    1.968286
    6.900000    1.878958    1.539626    1.970085
    7.000000    1.841284    1.618854    2.003081
    7.100000    1.773177    1.688029    2.072273
    7.200000    1.704370    1.739482    2.167580
    7.300000    1.679376    1.777257    2.298270
    7.400000    1.725316    1.793044    2.454810
    7.500000    1.806078    1.779993    2.579392
    7.600000    1.846267    1.753162    2.637584
    7.700000    1.812008    1.744471    2.664412
    7.800000    1.732623    1.770858    2.704672
    7.900000    1.653029    1.803883    2.742068
    8.000000    1.604509    1.807318    2.734796
    8.100000    1.586961    1.793518    2.692344
    8.200000    1.568076    1.797046    2.642235
    8.300000    1.527021    1.822151    2.568881
    8.400000    1.483534    1.852041    2.467662
    8.500000    1.471501    1.885935    2.386099
    8.600000    1.503279    1.940619    2.346864
    8.700000    1.566785    2.021131    2.311015
    8.800000    1.647170    2.112325    2.245432
    8.900000    1.739016    2.198042    2.178586
    9.000000    1.823869    2.266938    2.170004
    9.100000    1.868629    2.291955    2.208090
    9.200000    1.863600    2.234798    2.208688
    9.300000    1.820892    2.105909    2.148093
    9.400000    1.749563    1.962872    2.066761
    9.500000    1.668107    1.838858    1.992979
    9.600000    1.605362    1.743495    1.956180
    9.700000    1.569111    1.693355    1.970612
    9.800000    1.544701    1.693249    1.996113
    9.900000    1.525786    1.729687    1.983338
   10.000000    1.523937    1.785285    1.932928
   10.100000    1.555172    1.835763    1.878779
   10.200000    1.632862    1.869777    1.849385
   10.300000    1.754026    1.923057    1.874787
   10.500000    2.016623    2.294168    2.210709
   11.000000    2.753545    3.681360    3.292243
   11.500000    3.451628    3.978118    3.508098
   12.000000    2.967647    2.591351    2.618133
   12.500000    2.004940    1.883414    1.874096
   13.000000    1.394491    1.329197    1.314836
   13.500000    1.119554    1.309120    1.178381
   14.000000    1.086836    1.113195    1.078045
   14.500000    1.085483    1.072662    1.029517
   15.000000    1.054751    0.944002    0.942837
   15.500000    0.972587    0.838674    0.826373
   16.000000    0.890794    0.824740    0.808170
   16.500000    0.821036    0.805830    0.811278
   17.000000    0.772501    0.785016    0.783705
   17.500000    0.726294    0.723520    0.727001
   18.000000    0.675144    0.679950    0.665511
   18.500000    0.584985    0.600605    0.573049
   19.000000    0.521845    0.542036    0.515602
   19.500000    0.490341    0.520521    0.503652
   20.000000    0.433162    0.477877    0.474759
   20.500000    0.398172    0.431026    0.403710
   21.000000    0.349335    0.365917    0.358842
   21.500000    0.293884    0.307986    0.319496
   22.000000    0.268230    0.281004    0.308717
   22.500000    0.244915    0.249603    0.292312
   23.000000    0.242452    0.231309    0.260370
   23.500000    0.249753    0.215063    0.225715
```

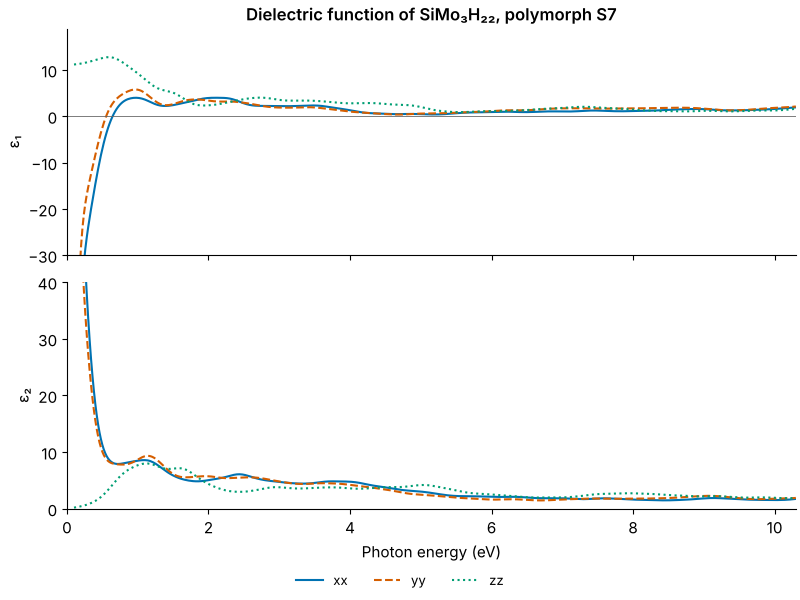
The real (top) and imaginary (bottom) diagonal parts of the dielectric tensor from independent transitions in r²SCAN+rVV10, with the free electrons' term. It is drawn from 0.1 eV, with the scales cut.

The table gives the tensor that results, in the axes above, each value as a mean over 0.02 eV. The complex index is n + ik = √ε, the absorption coefficient is α = 4πk/λ, and the reflectance face on is |(√ε − 1)/(√ε + 1)|². In the table n, k and α are those of the mean of the tensor's diagonal, and R is the mean over its three principal polarisations.

| Energy (eV) | ε₁ xx | ε₁ yy | ε₁ zz | ε₂ xx | ε₂ yy | ε₂ zz | n | k | α (1/µm) | R (%) |
| --- | --- | --- | --- | --- | --- | --- | --- | --- | --- | --- |
| 0.2 | -40.37 | -27.87 | 11.36 | 62.05 | 49.08 | 0.44 | 3.375 | 5.509 | 11.17 | 62.2 |
| 0.3 | -23.96 | -15.34 | 11.69 | 33.68 | 27.42 | 0.80 | 2.587 | 3.987 | 12.12 | 58.6 |
| 0.4 | -14.72 | -8.44 | 12.13 | 18.58 | 15.68 | 1.37 | 2.092 | 2.838 | 11.51 | 54.7 |
| 0.5 | -7.04 | -2.47 | 12.56 | 11.29 | 10.07 | 2.28 | 2.117 | 1.861 | 9.43 | 46.8 |
| 0.6 | -1.69 | 1.58 | 12.74 | 8.58 | 8.24 | 3.58 | 2.471 | 1.376 | 8.37 | 37.6 |
| 0.7 | 1.52 | 3.75 | 12.37 | 7.91 | 7.85 | 5.05 | 2.736 | 1.268 | 8.99 | 33.4 |
| 0.8 | 3.19 | 4.89 | 11.49 | 8.02 | 7.80 | 6.28 | 2.860 | 1.287 | 10.44 | 32.7 |
| 0.9 | 3.86 | 5.60 | 10.39 | 8.27 | 8.04 | 7.11 | 2.902 | 1.344 | 12.26 | 32.9 |
| 1.0 | 3.97 | 5.73 | 9.25 | 8.48 | 8.67 | 7.68 | 2.891 | 1.431 | 14.50 | 33.4 |
| 1.1 | 3.60 | 5.03 | 8.00 | 8.58 | 9.26 | 7.98 | 2.809 | 1.532 | 17.08 | 33.9 |
| 1.2 | 2.92 | 3.81 | 6.77 | 8.30 | 9.19 | 7.85 | 2.653 | 1.592 | 19.36 | 33.7 |
| 1.3 | 2.36 | 2.77 | 5.92 | 7.54 | 8.33 | 7.40 | 2.477 | 1.566 | 20.63 | 32.5 |
| 1.4 | 2.22 | 2.37 | 5.49 | 6.63 | 7.13 | 7.06 | 2.353 | 1.475 | 20.92 | 30.4 |
| 1.5 | 2.39 | 2.61 | 5.08 | 5.87 | 6.13 | 7.07 | 2.297 | 1.384 | 21.05 | 28.4 |
| 1.6 | 2.71 | 3.10 | 4.30 | 5.34 | 5.63 | 7.14 | 2.268 | 1.332 | 21.59 | 27.1 |
| 1.7 | 3.07 | 3.47 | 3.30 | 5.02 | 5.54 | 6.78 | 2.228 | 1.298 | 22.36 | 26.3 |
| 1.8 | 3.42 | 3.62 | 2.58 | 4.85 | 5.62 | 5.97 | 2.186 | 1.254 | 22.88 | 25.5 |
| 1.9 | 3.74 | 3.57 | 2.32 | 4.87 | 5.72 | 5.09 | 2.162 | 1.209 | 23.28 | 24.7 |
| 2.0 | 3.94 | 3.38 | 2.35 | 5.04 | 5.73 | 4.37 | 2.146 | 1.176 | 23.84 | 24.0 |
| 2.1 | 3.99 | 3.20 | 2.50 | 5.25 | 5.59 | 3.81 | 2.131 | 1.145 | 24.38 | 23.2 |
| 2.2 | 3.97 | 3.16 | 2.76 | 5.48 | 5.43 | 3.38 | 2.132 | 1.117 | 24.91 | 22.6 |
| 2.3 | 3.81 | 3.18 | 3.07 | 5.80 | 5.41 | 3.11 | 2.143 | 1.113 | 25.95 | 22.6 |
| 2.4 | 3.37 | 3.09 | 3.39 | 6.06 | 5.48 | 2.99 | 2.138 | 1.133 | 27.57 | 23.0 |
| 2.5 | 2.79 | 2.90 | 3.68 | 6.00 | 5.53 | 3.00 | 2.108 | 1.149 | 29.11 | 23.3 |
| 2.6 | 2.39 | 2.67 | 3.90 | 5.65 | 5.53 | 3.14 | 2.075 | 1.150 | 30.30 | 23.4 |
| 2.7 | 2.24 | 2.38 | 4.00 | 5.29 | 5.46 | 3.35 | 2.048 | 1.147 | 31.40 | 23.3 |
| 2.8 | 2.22 | 2.12 | 3.97 | 5.04 | 5.27 | 3.60 | 2.021 | 1.147 | 32.56 | 23.2 |
| 2.9 | 2.20 | 1.95 | 3.78 | 4.87 | 5.03 | 3.78 | 1.989 | 1.146 | 33.69 | 22.9 |
| 3.0 | 2.18 | 1.87 | 3.53 | 4.73 | 4.80 | 3.79 | 1.954 | 1.137 | 34.56 | 22.4 |
| 3.1 | 2.17 | 1.84 | 3.39 | 4.60 | 4.60 | 3.68 | 1.926 | 1.115 | 35.05 | 21.8 |
| 3.2 | 2.19 | 1.87 | 3.36 | 4.49 | 4.45 | 3.59 | 1.914 | 1.092 | 35.40 | 21.3 |
| 3.3 | 2.24 | 1.92 | 3.38 | 4.44 | 4.37 | 3.57 | 1.916 | 1.077 | 36.01 | 21.0 |
| 3.4 | 2.30 | 1.95 | 3.38 | 4.45 | 4.39 | 3.61 | 1.924 | 1.078 | 37.15 | 21.1 |
| 3.5 | 2.32 | 1.89 | 3.33 | 4.56 | 4.46 | 3.68 | 1.928 | 1.098 | 38.93 | 21.4 |
| 3.6 | 2.22 | 1.74 | 3.23 | 4.72 | 4.50 | 3.74 | 1.916 | 1.128 | 41.14 | 21.9 |
| 3.7 | 2.00 | 1.57 | 3.10 | 4.82 | 4.49 | 3.77 | 1.887 | 1.156 | 43.34 | 22.3 |
| 3.8 | 1.77 | 1.38 | 2.96 | 4.83 | 4.45 | 3.76 | 1.848 | 1.175 | 45.27 | 22.5 |
| 3.9 | 1.55 | 1.18 | 2.84 | 4.81 | 4.36 | 3.69 | 1.806 | 1.186 | 46.89 | 22.6 |
| 4.0 | 1.29 | 1.00 | 2.79 | 4.77 | 4.21 | 3.58 | 1.762 | 1.189 | 48.19 | 22.6 |
| 4.1 | 1.00 | 0.87 | 2.81 | 4.64 | 4.05 | 3.53 | 1.720 | 1.183 | 49.17 | 22.5 |
| 4.2 | 0.77 | 0.76 | 2.85 | 4.40 | 3.90 | 3.55 | 1.684 | 1.173 | 49.92 | 22.4 |
| 4.3 | 0.65 | 0.65 | 2.85 | 4.15 | 3.75 | 3.63 | 1.653 | 1.162 | 50.65 | 22.3 |
| 4.4 | 0.59 | 0.55 | 2.78 | 3.95 | 3.57 | 3.74 | 1.624 | 1.155 | 51.51 | 22.2 |
| 4.5 | 0.52 | 0.46 | 2.65 | 3.77 | 3.39 | 3.80 | 1.590 | 1.148 | 52.36 | 22.0 |
| 4.6 | 0.46 | 0.40 | 2.53 | 3.57 | 3.18 | 3.81 | 1.554 | 1.133 | 52.83 | 21.6 |
| 4.7 | 0.46 | 0.37 | 2.47 | 3.37 | 2.95 | 3.82 | 1.525 | 1.108 | 52.79 | 21.1 |
| 4.8 | 0.49 | 0.42 | 2.41 | 3.23 | 2.73 | 3.91 | 1.512 | 1.087 | 52.88 | 20.4 |
| 4.9 | 0.49 | 0.51 | 2.27 | 3.13 | 2.57 | 4.06 | 1.504 | 1.083 | 53.77 | 20.1 |
| 5.0 | 0.45 | 0.57 | 1.99 | 3.03 | 2.48 | 4.18 | 1.481 | 1.091 | 55.27 | 20.0 |
| 5.1 | 0.40 | 0.60 | 1.63 | 2.88 | 2.40 | 4.15 | 1.438 | 1.093 | 56.48 | 19.8 |
| 5.2 | 0.38 | 0.62 | 1.31 | 2.70 | 2.29 | 3.97 | 1.388 | 1.076 | 56.70 | 19.3 |
| 5.3 | 0.42 | 0.64 | 1.11 | 2.50 | 2.18 | 3.74 | 1.346 | 1.043 | 56.01 | 18.4 |
| 5.4 | 0.52 | 0.68 | 0.97 | 2.34 | 2.06 | 3.49 | 1.314 | 1.001 | 54.80 | 17.3 |
| 5.5 | 0.65 | 0.76 | 0.88 | 2.25 | 1.95 | 3.23 | 1.295 | 0.956 | 53.30 | 16.1 |
| 5.6 | 0.75 | 0.84 | 0.89 | 2.21 | 1.88 | 2.97 | 1.289 | 0.914 | 51.88 | 15.0 |
| 5.7 | 0.81 | 0.89 | 0.97 | 2.20 | 1.83 | 2.78 | 1.290 | 0.880 | 50.85 | 14.2 |
| 5.8 | 0.83 | 0.93 | 1.05 | 2.18 | 1.76 | 2.67 | 1.291 | 0.853 | 50.16 | 13.5 |
| 5.9 | 0.86 | 1.01 | 1.08 | 2.14 | 1.67 | 2.60 | 1.291 | 0.827 | 49.48 | 12.9 |
| 6.0 | 0.90 | 1.12 | 1.09 | 2.09 | 1.62 | 2.52 | 1.295 | 0.801 | 48.71 | 12.3 |
| 6.1 | 0.96 | 1.22 | 1.10 | 2.08 | 1.62 | 2.41 | 1.305 | 0.780 | 48.25 | 11.8 |
| 6.2 | 0.98 | 1.28 | 1.13 | 2.10 | 1.66 | 2.31 | 1.313 | 0.770 | 48.39 | 11.6 |
| 6.3 | 0.95 | 1.28 | 1.18 | 2.11 | 1.67 | 2.21 | 1.310 | 0.762 | 48.68 | 11.5 |
| 6.4 | 0.90 | 1.27 | 1.24 | 2.07 | 1.64 | 2.10 | 1.300 | 0.744 | 48.29 | 11.1 |
| 6.5 | 0.89 | 1.29 | 1.34 | 1.98 | 1.56 | 2.01 | 1.297 | 0.714 | 47.02 | 10.5 |
| 6.6 | 0.93 | 1.37 | 1.46 | 1.90 | 1.49 | 1.97 | 1.311 | 0.682 | 45.60 | 9.8 |
| 6.7 | 1.00 | 1.49 | 1.56 | 1.86 | 1.47 | 1.98 | 1.336 | 0.662 | 44.95 | 9.5 |
| 6.8 | 1.04 | 1.59 | 1.63 | 1.86 | 1.50 | 1.99 | 1.360 | 0.655 | 45.16 | 9.5 |
| 6.9 | 1.04 | 1.67 | 1.70 | 1.87 | 1.56 | 1.99 | 1.378 | 0.655 | 45.79 | 9.7 |
| 7.0 | 1.02 | 1.70 | 1.80 | 1.85 | 1.62 | 2.00 | 1.391 | 0.655 | 46.44 | 9.8 |
| 7.1 | 1.02 | 1.72 | 1.90 | 1.78 | 1.68 | 2.05 | 1.405 | 0.654 | 47.04 | 9.8 |
| 7.2 | 1.07 | 1.72 | 1.99 | 1.71 | 1.72 | 2.16 | 1.422 | 0.655 | 47.82 | 9.9 |
| 7.3 | 1.16 | 1.71 | 2.04 | 1.69 | 1.77 | 2.31 | 1.442 | 0.666 | 49.31 | 10.1 |
| 7.4 | 1.22 | 1.68 | 2.00 | 1.74 | 1.80 | 2.47 | 1.453 | 0.689 | 51.65 | 10.5 |
| 7.5 | 1.22 | 1.65 | 1.90 | 1.81 | 1.80 | 2.58 | 1.448 | 0.712 | 54.11 | 10.9 |
| 7.6 | 1.16 | 1.64 | 1.80 | 1.83 | 1.77 | 2.63 | 1.435 | 0.725 | 55.83 | 11.1 |
| 7.7 | 1.10 | 1.66 | 1.72 | 1.80 | 1.76 | 2.66 | 1.423 | 0.728 | 56.84 | 11.1 |
| 7.8 | 1.07 | 1.69 | 1.64 | 1.74 | 1.77 | 2.71 | 1.415 | 0.731 | 57.81 | 11.2 |
| 7.9 | 1.08 | 1.70 | 1.53 | 1.66 | 1.79 | 2.74 | 1.405 | 0.734 | 58.76 | 11.2 |
| 8.0 | 1.12 | 1.70 | 1.41 | 1.61 | 1.79 | 2.72 | 1.395 | 0.732 | 59.34 | 11.1 |
| 8.1 | 1.16 | 1.71 | 1.32 | 1.58 | 1.79 | 2.68 | 1.388 | 0.727 | 59.72 | 11.0 |
| 8.2 | 1.19 | 1.74 | 1.24 | 1.56 | 1.80 | 2.65 | 1.382 | 0.724 | 60.17 | 10.9 |
| 8.3 | 1.22 | 1.76 | 1.15 | 1.52 | 1.82 | 2.58 | 1.375 | 0.717 | 60.34 | 10.8 |
| 8.4 | 1.29 | 1.78 | 1.09 | 1.48 | 1.85 | 2.48 | 1.374 | 0.705 | 60.02 | 10.6 |
| 8.5 | 1.38 | 1.81 | 1.09 | 1.48 | 1.89 | 2.40 | 1.382 | 0.696 | 59.94 | 10.4 |
| 8.6 | 1.45 | 1.83 | 1.09 | 1.52 | 1.95 | 2.36 | 1.393 | 0.696 | 60.67 | 10.5 |
| 8.7 | 1.50 | 1.84 | 1.06 | 1.57 | 2.02 | 2.31 | 1.400 | 0.702 | 61.92 | 10.7 |
| 8.8 | 1.54 | 1.81 | 1.06 | 1.64 | 2.11 | 2.22 | 1.405 | 0.709 | 63.23 | 10.8 |
| 8.9 | 1.56 | 1.74 | 1.11 | 1.72 | 2.20 | 2.16 | 1.410 | 0.719 | 64.83 | 11.0 |
| 9.0 | 1.53 | 1.64 | 1.17 | 1.82 | 2.26 | 2.17 | 1.411 | 0.738 | 67.30 | 11.3 |
| 9.1 | 1.44 | 1.51 | 1.16 | 1.88 | 2.28 | 2.21 | 1.396 | 0.761 | 70.15 | 11.7 |
| 9.2 | 1.33 | 1.38 | 1.10 | 1.87 | 2.22 | 2.21 | 1.365 | 0.770 | 71.84 | 11.8 |
| 9.3 | 1.27 | 1.29 | 1.05 | 1.81 | 2.11 | 2.15 | 1.334 | 0.759 | 71.53 | 11.4 |
| 9.4 | 1.25 | 1.27 | 1.05 | 1.73 | 1.98 | 2.07 | 1.314 | 0.733 | 69.88 | 10.8 |
| 9.5 | 1.27 | 1.30 | 1.09 | 1.67 | 1.86 | 1.99 | 1.309 | 0.703 | 67.73 | 10.2 |
| 9.6 | 1.31 | 1.37 | 1.16 | 1.62 | 1.76 | 1.96 | 1.318 | 0.675 | 65.72 | 9.6 |
| 9.7 | 1.36 | 1.48 | 1.22 | 1.58 | 1.70 | 1.98 | 1.336 | 0.656 | 64.53 | 9.3 |
| 9.8 | 1.42 | 1.60 | 1.23 | 1.56 | 1.69 | 2.00 | 1.355 | 0.646 | 64.18 | 9.2 |
| 9.9 | 1.48 | 1.71 | 1.22 | 1.54 | 1.73 | 1.99 | 1.372 | 0.638 | 64.05 | 9.2 |
| 10.0 | 1.57 | 1.79 | 1.25 | 1.53 | 1.78 | 1.93 | 1.390 | 0.629 | 63.73 | 9.1 |
| 10.1 | 1.68 | 1.86 | 1.32 | 1.55 | 1.82 | 1.88 | 1.415 | 0.618 | 63.22 | 9.0 |
| 10.2 | 1.80 | 1.96 | 1.44 | 1.61 | 1.84 | 1.85 | 1.451 | 0.609 | 62.94 | 9.1 |
| 10.5 | 1.96 | 2.40 | 1.92 | 2.01 | 2.31 | 2.21 | 1.599 | 0.680 | 72.39 | 11.4 |
| 11.0 | 1.90 | 1.86 | 1.50 | 2.78 | 3.73 | 3.29 | 1.652 | 0.989 | 110.31 | 17.5 |
| 11.5 | 0.91 | 0.05 | 0.08 | 3.45 | 3.88 | 3.50 | 1.409 | 1.280 | 149.22 | 24.4 |
| 12.0 | -0.37 | -0.84 | -0.61 | 2.97 | 2.65 | 2.61 | 1.050 | 1.307 | 158.97 | 29.1 |
| 12.5 | -0.58 | -0.60 | -0.60 | 1.99 | 1.78 | 1.88 | 0.831 | 1.133 | 143.49 | 28.3 |
| 13.0 | -0.46 | -0.39 | -0.49 | 1.40 | 1.40 | 1.31 | 0.706 | 0.971 | 127.91 | 26.8 |
| 13.5 | -0.10 | -0.10 | -0.12 | 1.11 | 1.24 | 1.17 | 0.731 | 0.802 | 109.73 | 19.7 |
| 14.0 | 0.14 | -0.05 | -0.08 | 1.10 | 1.17 | 1.09 | 0.748 | 0.748 | 106.16 | 17.3 |
| 14.5 | 0.14 | -0.03 | 0.01 | 1.09 | 1.05 | 1.03 | 0.739 | 0.714 | 104.97 | 16.5 |
| 15.0 | 0.15 | 0.07 | 0.07 | 1.04 | 0.95 | 0.95 | 0.735 | 0.666 | 101.25 | 14.9 |
| 15.5 | 0.18 | 0.11 | 0.11 | 0.97 | 0.85 | 0.84 | 0.718 | 0.619 | 97.32 | 14.0 |
| 16.0 | 0.14 | 0.19 | 0.19 | 0.90 | 0.81 | 0.80 | 0.716 | 0.582 | 94.45 | 12.8 |
| 16.5 | 0.20 | 0.25 | 0.24 | 0.83 | 0.80 | 0.81 | 0.732 | 0.554 | 92.63 | 11.5 |
| 17.0 | 0.20 | 0.22 | 0.20 | 0.77 | 0.80 | 0.79 | 0.713 | 0.549 | 94.65 | 11.9 |
| 17.5 | 0.20 | 0.22 | 0.20 | 0.73 | 0.73 | 0.73 | 0.694 | 0.524 | 92.96 | 11.7 |
| 18.0 | 0.21 | 0.20 | 0.18 | 0.67 | 0.66 | 0.65 | 0.666 | 0.498 | 90.81 | 11.9 |
| 18.5 | 0.22 | 0.23 | 0.22 | 0.59 | 0.60 | 0.57 | 0.652 | 0.451 | 84.59 | 11.1 |
| 19.0 | 0.24 | 0.26 | 0.27 | 0.53 | 0.55 | 0.53 | 0.653 | 0.411 | 79.14 | 10.0 |
| 19.5 | 0.26 | 0.26 | 0.28 | 0.48 | 0.52 | 0.50 | 0.646 | 0.389 | 76.88 | 9.7 |
| 20.0 | 0.30 | 0.28 | 0.28 | 0.43 | 0.47 | 0.46 | 0.642 | 0.355 | 71.86 | 9.0 |
| 20.5 | 0.31 | 0.29 | 0.30 | 0.40 | 0.43 | 0.41 | 0.635 | 0.324 | 67.33 | 8.6 |
| 21.0 | 0.33 | 0.29 | 0.32 | 0.35 | 0.37 | 0.36 | 0.631 | 0.285 | 60.72 | 7.9 |
| 21.5 | 0.36 | 0.33 | 0.36 | 0.30 | 0.31 | 0.32 | 0.641 | 0.242 | 52.71 | 6.8 |
| 22.0 | 0.41 | 0.37 | 0.40 | 0.27 | 0.28 | 0.31 | 0.662 | 0.214 | 47.79 | 5.7 |
| 22.5 | 0.45 | 0.41 | 0.41 | 0.25 | 0.25 | 0.29 | 0.678 | 0.194 | 44.19 | 5.0 |
| 23.0 | 0.49 | 0.44 | 0.42 | 0.24 | 0.23 | 0.26 | 0.691 | 0.177 | 41.16 | 4.4 |
| 23.5 | 0.51 | 0.46 | 0.44 | 0.25 | 0.21 | 0.23 | 0.704 | 0.164 | 39.04 | 3.9 |

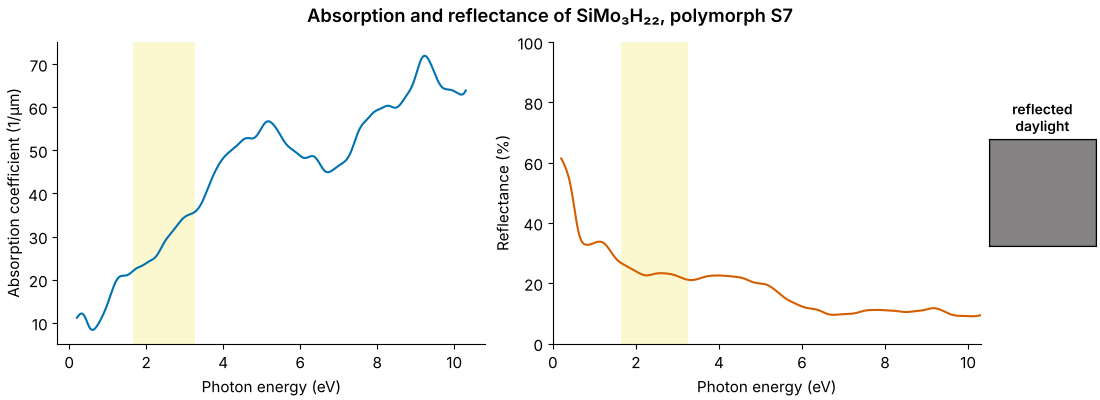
The absorption coefficient of the mean permittivity (left), and the reflectance face on as a mean over polarisations, smoothed by 0.05 eV (middle). Yellow marks the visible range. The square is the colour of reflected daylight.

Reflected daylight has the CIELAB coordinates L* 55, a* 1, b* 0, which is grey.

These are the most prominent peaks of the mean ε₂ between bands below 10 eV, after smoothing by 0.1 eV.

| Energy (eV) | ε₂ |
| --- | --- |
| 1.12 | 8.25 |

#### Energy loss and films

A fast electron loses energy in proportion to −Im(1/ε), which peaks at a plasmon, where ε₁ passes through zero. A peak at which ε₁ stays far from zero comes from transitions between bands, and the main plasmon can lie above the range shown. Local fields, which are left out, move such peaks.

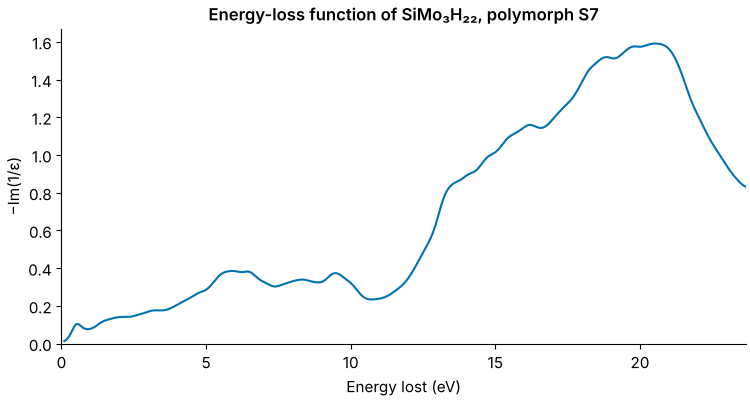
The loss function of the mean permittivity, as fast electrons would see it at small angles, smoothed by 0.1 eV.

| Peak (eV) | −Im(1/ε) | ε₁ there | ε₂ there |
| --- | --- | --- | --- |
| 20.54 | 1.59 | 0.30 | 0.41 |

A free-standing film of thickness d passes the share |(1 − r²) e^(iδ) / (1 − r² e^(2iδ))|² of the light, with r = (√ε − 1)/(√ε + 1) and δ = 2π √ε d/λ. The table gives it in %, for the mean permittivity.

| Wavelength (nm) | 5 nm | 20 nm | 50 nm |
| --- | --- | --- | --- |
| 193 | 74.8 | 37.2 | 9.7 |
| 248 | 68.9 | 29.4 | 6.4 |
| 355 | 70.8 | 33.0 | 11.6 |
| 405 | 73.1 | 35.8 | 13.7 |
| 486 | 74.7 | 37.9 | 15.9 |
| 589 | 78.1 | 43.0 | 19.6 |
| 656 | 78.8 | 44.0 | 20.2 |
| 1064 | 78.6 | 43.5 | 19.7 |
| 1550 | 86.4 | 57.9 | 31.2 |
| 2500 | 90.7 | 69.4 | 44.3 |

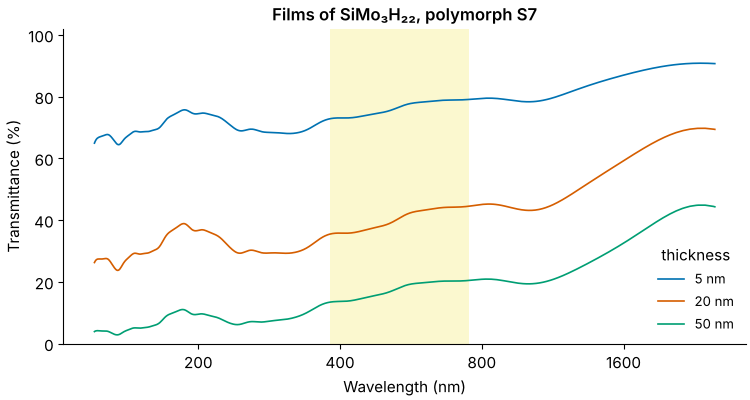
The transmittance of free-standing films of fine grains. Yellow marks the visible range.

#### Error bars

Each value was found again on each mesh alone. Its error bar is their standard deviation. The meshes are close to each other, and all have the same count along a₃, so that covers only part of the sampling's error, and not the smearing, the functional or the assumed damping.

|  | Value | 11×7×2 | 12×7×2 | 13×8×2 | ± |
| --- | --- | --- | --- | --- | --- |
| Plasma edge along x, where ε₁ first rises through zero (eV) | 0.65 | 0.63 | 0.64 | 0.66 | 0.01 |
| Plasma edge along y, where ε₁ first rises through zero (eV) | 0.55 | 0.56 | 0.55 | 0.55 | 0.00 |
| Plasma energy of the free electrons, as a root mean square (eV) | 1.35 | 1.29 | 1.35 | 1.41 | 0.06 |
| Greatest principal plasma energy (eV) | 1.75 | 1.62 | 1.79 | 1.84 | 0.11 |
| Reflectance at 193 nm (%) | 11.0 | 11.0 | 10.9 | 11.0 | 0.0 |
| Reflectance at 450 nm (%) | 23.2 | 23.2 | 23.1 | 23.4 | 0.1 |
| Reflectance at 589 nm (%) | 23.2 | 23.0 | 23.3 | 23.2 | 0.2 |
| Reflectance at 1550 nm (%) | 32.7 | 32.7 | 33.1 | 32.2 | 0.5 |

#### Limits

The filling is smeared by 0.2 eV, which lowers the plasma energy of a band not much wider than that. The error bars don't cover it.

Along an axis with only two k-points symmetry can cancel the velocity, so VASP's plasma energy along it is probably too low, and a value near zero isn't a result.

n, k, α, the loss function and the films use the plain mean of ε, which is rough wherever ε₁ has unlike signs along the axes.



Further known sources of error: the limited number of empty bands.

